# Simulated properties of Cs8Na8LiGaCuAgCl20, polymorph S227

The nominal charges in Cs8Na8LiGaCuAgCl20 are Cs +1, Na +1, Li +1, Ga +1, Cu +1, Ag +1 and Cl -1. A structure search gave the polymorphs and their orderings their names. “The learned potential” is the interatomic potential of that search. Our DFT code, like VASP, is a plane-wave DFT code. These logs supplement a report on the compound, whose other calculations supply the inputs that aren't derived here.

S227, an ordered state, as relaxed in r²SCAN+rVV10 with no U, in fractional coordinates:
P1; a 10.010, b 10.048, c 12.306, α 96.3, β 98.0, γ 112.9
Cs 0.637 0.589 0.379
Cs 0.946 0.902 0.627
Cs 0.384 0.841 0.379
Cs 0.696 0.150 0.624
Cs 0.134 0.087 0.383
Cs 0.450 0.396 0.635
Cs 0.880 0.337 0.375
Cs 0.194 0.644 0.619
Na 0.698 0.911 0.154
Na 0.288 0.733 0.008
Na 0.439 0.163 0.142
Na 0.036 0.992 0.997
Na 0.795 0.245 0.003
Na 0.123 0.333 0.849
Na 0.951 0.652 0.145
Na 0.545 0.494 0.992
Li 0.347 0.021 0.842
Ga 0.245 0.376 0.171
Cu 0.884 0.582 0.805
Ag 0.632 0.821 0.843
Cl 0.526 0.990 0.981
Cl 0.009 0.716 0.374
Cl 0.572 0.770 0.627
Cl 0.463 0.661 0.156
Cl 0.094 0.784 0.850
Cl 0.299 0.204 0.938
Cl 0.757 0.965 0.383
Cl 0.330 0.020 0.651
Cl 0.204 0.910 0.148
Cl 0.876 0.085 0.850
Cl 0.079 0.477 0.050
Cl 0.503 0.213 0.376
Cl 0.071 0.274 0.622
Cl 0.948 0.148 0.156
Cl 0.710 0.397 0.854
Cl 0.784 0.757 0.008
Cl 0.254 0.470 0.380
Cl 0.821 0.525 0.609
Cl 0.695 0.401 0.147
Cl 0.372 0.581 0.851
Cs has 8 Cl at 3.35–3.85 Å; Na has 5 or 6 Cl at 2.69–2.93 Å; Li has 4 Cl at 2.32–2.74 Å; Ga has 4 Cl at 2.61–2.93 Å; Cu has 3 Cl at 2.21–2.35 Å; Ag has 5 Cl at 2.58–2.87 Å.
By those neighbours, the Cs polyhedra share corners, edges and faces with one another and form sheets; the Na polyhedra share corners and edges with one another and form sheets; no two Li share an anion; no two Ga share an anion; no two Cu share an anion; no two Ag share an anion. All the bonds between cations and anions together form a three-dimensional network.

A calculation below may use another cell or other axes, or relax the structure again.

## Charges and bonding of Cs8Na8LiGaCuAgCl20 in polymorph S227

It is one ordered structure, in space group P1.

Bader's analysis divides space at the surfaces across which the electron density has no gradient, so that each nucleus has a basin. The basins were found in the density of all electrons, rebuilt from the projector-augmented waves, with the weights of Yu and Trinkle in critic2. The smooth valence density was then added up in them, since a grid can't resolve the cusps at the nuclei.

The cell has 40 atoms, and these vectors in Å, which fix the axes x, y and z and all fractional coordinates: a₁ = (10.0104, -0.0051, 0.0028); a₂ = (-3.9043, 9.2588, -0.0002); a₃ = (-1.7137, -2.1921, 11.9877). The density is that of r²SCAN+rVV10 in VASP at 600 eV, on a 2×2×2 mesh of k-points, and is tabulated on a grid of 180×180×216 points.

```
       N       E                     dE             d eps       ncg     rms          rms(c)
DAV:   1    -0.474046066400E+03   -0.47405E+03   -0.95759E+00  4024   0.134E+01    0.613E+00
DAV:   2    -0.473954981437E+03    0.91085E-01   -0.22708E+00  4776   0.103E+01    0.411E+00
DAV:   3    -0.473921821478E+03    0.33160E-01   -0.52511E-01  5008   0.350E+00    0.305E+00
DAV:   4    -0.473907472146E+03    0.14349E-01   -0.69157E-02  4732   0.870E-01    0.200E+00
DAV:   5    -0.473900469278E+03    0.70029E-02   -0.34538E-02  5440   0.817E-01    0.147E+00
DAV:   6    -0.473900321813E+03    0.14746E-03   -0.84016E-03  4996   0.235E-01    0.134E+00
DAV:   7    -0.473898682472E+03    0.16393E-02   -0.12671E-02  4688   0.518E-01    0.114E+00
DAV:   8    -0.473898846618E+03   -0.16415E-03   -0.58177E-03  4204   0.257E-01    0.127E+00
DAV:   9    -0.473897875999E+03    0.97062E-03   -0.69285E-03  4232   0.293E-01    0.596E-01
DAV:  10    -0.473897807818E+03    0.68181E-04   -0.79345E-04  5004   0.691E-02    0.608E-01
DAV:  11    -0.473897674773E+03    0.13305E-03   -0.22356E-04  4688   0.420E-02    0.423E-01
DAV:  12    -0.473897642537E+03    0.32235E-04   -0.68666E-05  3780   0.282E-02    0.328E-01
DAV:  13    -0.473897569678E+03    0.72859E-04   -0.92186E-06  2672   0.181E-02    0.166E-01
DAV:  14    -0.473897532675E+03    0.37004E-04   -0.10486E-05  2784   0.169E-02    0.676E-02
DAV:  15    -0.473897528102E+03    0.45729E-05   -0.45986E-06  2568   0.102E-02
   1 F= -.47389753E+03 E0= -.47389753E+03  d E =-.141922E-77
```

This is critic2's table, with the atoms in order of atomic number. Volumes are in bohr³, each of 0.14818 Å³. The last column has the valence electrons in each basin, and the columns cp, ncp and mult, which label the sites, aren't used. Nor are Pop and Lap, the sums of the whole density and its Laplacian, which the cusps spoil.

```
* Integrated atomic properties
# Integrable properties 1 to 4
# Id   cp   ncp   Name  Z   mult     Volume            Pop             Lap          electrons
  1    1    1      Li   3   --   2.70748340E+01  2.09501985E+00  2.09942625E-01  2.09516930E+00
  2    2    2      Na   11  --   6.73779596E+01  1.00987191E+01  3.79738235E-02  6.12792260E+00
  3    3    3      Na   11  --   6.07650635E+01  1.01201246E+01 -2.65703265E-01  6.12919874E+00
  4    4    4      Na   11  --   6.74890604E+01  1.00919823E+01 -2.66914578E-02  6.12415933E+00
  5    5    5      Na   11  --   6.22306984E+01  1.00590435E+01 -6.24437652E-02  6.12532690E+00
  6    6    6      Na   11  --   6.18857578E+01  1.01087192E+01 -9.74339386E-02  6.12599042E+00
  7    7    7      Na   11  --   6.77590682E+01  1.01283466E+01 -3.82292568E-01  6.12387097E+00
  8    8    8      Na   11  --   6.84745585E+01  1.01343368E+01  6.89815330E-02  6.11965876E+00
  9    9    9      Na   11  --   6.30978556E+01  1.01465545E+01  4.16170238E-02  6.12308350E+00
  10   10   10     Cl   17  --   2.49427326E+02  1.78709426E+01  2.49712259E-01  7.85461263E+00
  11   11   11     Cl   17  --   2.42745562E+02  1.79017196E+01 -1.41126718E+00  7.85210285E+00
  12   12   12     Cl   17  --   2.15481550E+02  1.75123044E+01  3.62217700E+00  7.76185226E+00
  13   13   13     Cl   17  --   2.21275856E+02  1.76739044E+01  1.57194903E-01  7.83104260E+00
  14   14   14     Cl   17  --   2.14241385E+02  1.76960821E+01  3.05375238E-01  7.77875556E+00
  15   15   15     Cl   17  --   2.47664733E+02  1.76928592E+01 -8.86677123E-01  7.88620961E+00
  16   16   16     Cl   17  --   2.38928795E+02  1.75970881E+01  3.17737494E-01  7.85110200E+00
  17   17   17     Cl   17  --   2.51969850E+02  1.75577418E+01  2.13470390E-01  7.86819218E+00
  18   18   18     Cl   17  --   2.37608267E+02  1.79987687E+01  4.59384456E-01  7.86580155E+00
  19   19   19     Cl   17  --   2.18925367E+02  1.76106317E+01 -1.09479756E-01  7.81637642E+00
  20   20   20     Cl   17  --   2.34212345E+02  1.79718554E+01 -1.34368011E-01  7.80465733E+00
  21   21   21     Cl   17  --   2.40939640E+02  1.76413322E+01  3.06277044E-01  7.85486434E+00
  22   22   22     Cl   17  --   2.36039947E+02  1.75951278E+01  1.40651269E+00  7.85031486E+00
  23   23   23     Cl   17  --   2.21536278E+02  1.77096227E+01  3.15577319E-02  7.83255336E+00
  24   24   24     Cl   17  --   2.22850535E+02  1.74610168E+01  5.37309843E-01  7.75192160E+00
  25   25   25     Cl   17  --   2.21476474E+02  1.76756880E+01  5.14864880E-01  7.80150351E+00
  26   26   26     Cl   17  --   2.19299865E+02  1.78868044E+01  6.13677486E-01  7.78295984E+00
  27   27   27     Cl   17  --   2.03868682E+02  1.75389102E+01 -3.09980099E+00  7.77933373E+00
  28   28   28     Cl   17  --   2.37699259E+02  1.79787450E+01 -1.95232347E+00  7.86516123E+00
  29   29   29     Cl   17  --   2.18494039E+02  1.78554381E+01 -1.74071046E-01  7.81713898E+00
  30   30   30     Cu   29  --   1.27906965E+02  2.85519330E+01  8.60541040E-01  1.04177129E+01
  31   31   31     Ga   31  --   1.69217010E+02  3.02624743E+01  1.73502883E+00  1.23390938E+01
  32   32   32     Ag   47  --   1.54501674E+02  4.83889925E+01 -1.43887586E+00  1.84245036E+01
  33   33   33     Cs   55  --   2.34581193E+02  5.37521484E+01 -6.52244506E-01  8.15560866E+00
  34   34   34     Cs   55  --   2.37702856E+02  5.24623083E+01 -4.18619650E+00  8.15121652E+00
  35   35   35     Cs   55  --   2.40873437E+02  5.27759237E+01 -8.53483536E-01  8.15124354E+00
  36   36   36     Cs   55  --   2.37997764E+02  5.35043514E+01 -1.39384003E+00  8.15067654E+00
  37   37   37     Cs   55  --   2.39508183E+02  5.25983835E+01 -3.96395759E-01  8.15273002E+00
  38   38   38     Cs   55  --   2.43603533E+02  5.70851107E+01 -3.44286717E-01  8.14584775E+00
  39   39   39     Cs   55  --   2.36973933E+02  5.26204952E+01  1.36212508E+00  8.15364361E+00
  40   40   40     Cs   55  --   2.32930059E+02  5.70648082E+01  4.81641411E+00  8.15688692E+00
------------------------------------------------------------------------------------------------
  Sum                            7.49663722E+03  9.76476359E+02 -7.67386155E-12  3.14000001E+02
```

critic2 took 26.0 s, reading the grids included, with 16 threads (Intel(R) Xeon(R) Processor @ 2.80GHz).

The basins hold 314.000 of the cell's 314 valence electrons, and fill 1110.89 of its 1110.89 Å³. An atom's charge is the valence count that the calculation gives it, less the electrons N in its basin. Its radius is that of a sphere of the basin's volume.

| Site | Atoms | Fractional position | Valence | N | Charge (e) | Volume (Å³) | Radius (Å) |
| --- | --- | --- | --- | --- | --- | --- | --- |
| Cs1 | 1 | 0.637 0.589 0.379 | 9 | 8.156 | +0.844 | 34.76 | 2.02 |
| Cs2 | 1 | 0.946 0.902 0.627 | 9 | 8.151 | +0.849 | 35.22 | 2.03 |
| Cs3 | 1 | 0.384 0.841 0.379 | 9 | 8.151 | +0.849 | 35.69 | 2.04 |
| Cs4 | 1 | 0.696 0.150 0.624 | 9 | 8.151 | +0.849 | 35.27 | 2.03 |
| Cs5 | 1 | 0.134 0.087 0.383 | 9 | 8.153 | +0.847 | 35.49 | 2.04 |
| Cs6 | 1 | 0.450 0.396 0.635 | 9 | 8.146 | +0.854 | 36.10 | 2.05 |
| Cs7 | 1 | 0.880 0.337 0.375 | 9 | 8.154 | +0.846 | 35.12 | 2.03 |
| Cs8 | 1 | 0.195 0.644 0.619 | 9 | 8.157 | +0.843 | 34.52 | 2.02 |
| Na1 | 1 | 0.699 0.911 0.154 | 7 | 6.128 | +0.872 | 9.98 | 1.34 |
| Na2 | 1 | 0.288 0.733 0.008 | 7 | 6.129 | +0.871 | 9.00 | 1.29 |
| Na3 | 1 | 0.439 0.163 0.142 | 7 | 6.124 | +0.876 | 10.00 | 1.34 |
| Na4 | 1 | 0.036 0.992 0.997 | 7 | 6.125 | +0.875 | 9.22 | 1.30 |
| Na5 | 1 | 0.795 0.245 0.003 | 7 | 6.126 | +0.874 | 9.17 | 1.30 |
| Na6 | 1 | 0.123 0.333 0.849 | 7 | 6.124 | +0.876 | 10.04 | 1.34 |
| Na7 | 1 | 0.951 0.652 0.145 | 7 | 6.120 | +0.880 | 10.15 | 1.34 |
| Na8 | 1 | 0.545 0.494 0.992 | 7 | 6.123 | +0.877 | 9.35 | 1.31 |
| Li | 1 | 0.347 0.021 0.842 | 3 | 2.095 | +0.905 | 4.01 | 0.99 |
| Ga | 1 | 0.245 0.376 0.171 | 13 | 12.339 | +0.661 | 25.08 | 1.82 |
| Cu | 1 | 0.884 0.582 0.805 | 11 | 10.418 | +0.582 | 18.95 | 1.65 |
| Ag | 1 | 0.632 0.821 0.843 | 19 | 18.424 | +0.576 | 22.89 | 1.76 |
| Cl1 | 1 | 0.526 0.990 0.981 | 7 | 7.855 | -0.855 | 36.96 | 2.07 |
| Cl2 | 1 | 0.009 0.716 0.374 | 7 | 7.852 | -0.852 | 35.97 | 2.05 |
| Cl3 | 1 | 0.572 0.770 0.627 | 7 | 7.762 | -0.762 | 31.93 | 1.97 |
| Cl4 | 1 | 0.463 0.661 0.156 | 7 | 7.831 | -0.831 | 32.79 | 1.99 |
| Cl5 | 1 | 0.094 0.784 0.850 | 7 | 7.779 | -0.779 | 31.75 | 1.96 |
| Cl6 | 1 | 0.299 0.204 0.938 | 7 | 7.886 | -0.886 | 36.70 | 2.06 |
| Cl7 | 1 | 0.757 0.965 0.383 | 7 | 7.851 | -0.851 | 35.41 | 2.04 |
| Cl8 | 1 | 0.330 0.020 0.651 | 7 | 7.868 | -0.868 | 37.34 | 2.07 |
| Cl9 | 1 | 0.204 0.910 0.148 | 7 | 7.866 | -0.866 | 35.21 | 2.03 |
| Cl10 | 1 | 0.876 0.085 0.850 | 7 | 7.816 | -0.816 | 32.44 | 1.98 |
| Cl11 | 1 | 0.079 0.477 0.050 | 7 | 7.805 | -0.805 | 34.71 | 2.02 |
| Cl12 | 1 | 0.503 0.213 0.376 | 7 | 7.855 | -0.855 | 35.70 | 2.04 |
| Cl13 | 1 | 0.071 0.274 0.622 | 7 | 7.850 | -0.850 | 34.98 | 2.03 |
| Cl14 | 1 | 0.948 0.148 0.156 | 7 | 7.833 | -0.833 | 32.83 | 1.99 |
| Cl15 | 1 | 0.710 0.397 0.854 | 7 | 7.752 | -0.752 | 33.02 | 1.99 |
| Cl16 | 1 | 0.784 0.757 0.008 | 7 | 7.801 | -0.801 | 32.82 | 1.99 |
| Cl17 | 1 | 0.254 0.470 0.380 | 7 | 7.783 | -0.783 | 32.50 | 1.98 |
| Cl18 | 1 | 0.821 0.525 0.609 | 7 | 7.779 | -0.779 | 30.21 | 1.93 |
| Cl19 | 1 | 0.695 0.401 0.147 | 7 | 7.865 | -0.865 | 35.22 | 2.03 |
| Cl20 | 1 | 0.372 0.581 0.851 | 7 | 7.817 | -0.817 | 32.38 | 1.98 |

For an error bar the charges were found again in r²SCAN with lighter settings: 500 eV, a 2×2×1 mesh, a grid of 144×144×180 points and no rVV10.

```
* Integrated atomic properties
# Integrable properties 1 to 4
# Id   cp   ncp   Name  Z   mult     Volume            Pop             Lap          electrons
  1    1    1      Li   3   --   2.73819547E+01  2.09586627E+00 -2.11943467E-01  2.09575573E+00
  2    2    2      Na   11  --   6.77259526E+01  1.00547663E+01  1.61251312E-01  6.12742458E+00
  3    3    3      Na   11  --   6.09047485E+01  9.99248492E+00 -3.53773531E-02  6.12858409E+00
  4    4    4      Na   11  --   6.77592616E+01  1.00040120E+01 -5.03384679E-02  6.12352568E+00
  5    5    5      Na   11  --   6.23651503E+01  1.00344918E+01 -4.00621130E-02  6.12464260E+00
  6    6    6      Na   11  --   6.20103997E+01  9.98416372E+00 -2.36024277E-02  6.12530126E+00
  7    7    7      Na   11  --   6.80011202E+01  1.01570658E+01  7.85610433E-02  6.12320110E+00
  8    8    8      Na   11  --   6.86935720E+01  1.05617553E+01 -4.73749776E-01  6.11884337E+00
  9    9    9      Na   11  --   6.32105375E+01  1.00028357E+01  4.16415511E-02  6.12228284E+00
  10   10   10     Cl   17  --   2.48962524E+02  1.74540056E+01  2.11044707E-01  7.85351856E+00
  11   11   11     Cl   17  --   2.42646731E+02  1.77672126E+01  1.51725955E+00  7.85410050E+00
  12   12   12     Cl   17  --   2.15438152E+02  1.77024913E+01 -2.87386606E+00  7.76381925E+00
  13   13   13     Cl   17  --   2.21270147E+02  1.77072753E+01 -1.35289255E-01  7.83186240E+00
  14   14   14     Cl   17  --   2.14212306E+02  1.77241681E+01 -7.66738245E-01  7.77859721E+00
  15   15   15     Cl   17  --   2.47508235E+02  1.79471861E+01 -6.70232708E-02  7.88611391E+00
  16   16   16     Cl   17  --   2.38755631E+02  1.98750562E+01 -4.31346629E+00  7.85313018E+00
  17   17   17     Cl   17  --   2.51916796E+02  1.77605961E+01 -4.07303028E-01  7.87027959E+00
  18   18   18     Cl   17  --   2.37642250E+02  1.76304087E+01 -1.56434544E+00  7.86668998E+00
  19   19   19     Cl   17  --   2.18791773E+02  1.94174075E+01  1.40842134E-02  7.81682407E+00
  20   20   20     Cl   17  --   2.33945947E+02  1.75662662E+01  1.11485393E-01  7.80507125E+00
  21   21   21     Cl   17  --   2.40853233E+02  1.74832400E+01 -1.55404527E+00  7.85689314E+00
  22   22   22     Cl   17  --   2.35937010E+02  1.76444413E+01 -5.81563607E-01  7.85231988E+00
  23   23   23     Cl   17  --   2.21487761E+02  1.76552147E+01 -1.53682778E-01  7.83332552E+00
  24   24   24     Cl   17  --   2.22949609E+02  1.77533331E+01 -2.54073264E-03  7.75201584E+00
  25   25   25     Cl   17  --   2.21143129E+02  1.80301248E+01 -2.65628636E-01  7.80153758E+00
  26   26   26     Cl   17  --   2.19304959E+02  1.73550202E+01  1.99748059E+00  7.78482102E+00
  27   27   27     Cl   17  --   2.03825453E+02  1.73216736E+01 -6.39568364E-01  7.78101391E+00
  28   28   28     Cl   17  --   2.37716784E+02  1.75863348E+01 -1.08848033E+00  7.86589813E+00
  29   29   29     Cl   17  --   2.18388364E+02  1.74754194E+01  8.99794362E-01  7.81758836E+00
  30   30   30     Cu   29  --   1.27970170E+02  2.76408447E+01 -3.64626013E-01  1.04190259E+01
  31   31   31     Ga   31  --   1.68926612E+02  3.05022021E+01  3.34947838E+00  1.23362206E+01
  32   32   32     Ag   47  --   1.54529912E+02  4.53329732E+01  1.71697838E-02  1.84238108E+01
  33   33   33     Cs   55  --   2.34599275E+02  5.26360302E+01  1.82206343E+00  8.15402981E+00
  34   34   34     Cs   55  --   2.37759258E+02  5.34624411E+01  6.06779496E+00  8.14983104E+00
  35   35   35     Cs   55  --   2.40896184E+02  5.39638113E+01  1.69248495E+00  8.14972356E+00
  36   36   36     Cs   55  --   2.38046608E+02  5.21954970E+01 -6.70399392E+00  8.14934055E+00
  37   37   37     Cs   55  --   2.39548018E+02  5.26709324E+01 -1.93844082E+00  8.15124543E+00
  38   38   38     Cs   55  --   2.43617583E+02  5.34940490E+01  4.02017879E+00  8.14431164E+00
  39   39   39     Cs   55  --   2.37024933E+02  5.17351505E+01  1.31542989E-01  8.15215805E+00
  40   40   40     Cs   55  --   2.32969174E+02  5.24084506E+01  2.12235965E+00  8.15532612E+00
------------------------------------------------------------------------------------------------
  Sum                            7.49663722E+03  9.65786699E+02 -3.08464365E-12  3.14000005E+02
```

critic2 took 9.1 s, reading the grids included, with 16 threads (AMD EPYC).

Then they were found with those settings in the hybrid HSE06.

```
       N       E                     dE             d eps       ncg     rms          rms(c)
DAV:   1    -0.165316699564E+03   -0.16532E+03   -0.44028E+00  1784   0.111E+01    0.335E+01
DAV:   2    -0.165361355760E+03   -0.44656E-01   -0.47785E-01  1856   0.356E+00    0.283E+01
DAV:   3    -0.165357165421E+03    0.41903E-02   -0.51455E-02  2248   0.105E+00    0.228E+01
DAV:   4    -0.165354953108E+03    0.22123E-02   -0.94872E-03  1752   0.473E-01    0.175E+01
DAV:   5    -0.165354227215E+03    0.72589E-03   -0.25181E-03  1192   0.287E-01    0.134E+01
DAV:   6    -0.165354136595E+03    0.90620E-04   -0.18568E-03  1144   0.168E-01    0.102E+01
DAV:   7    -0.165354187287E+03   -0.50692E-04   -0.64031E-04   888   0.111E-01    0.780E+00
DAV:   8    -0.165354263703E+03   -0.76417E-04   -0.48102E-04   864   0.110E-01    0.597E+00
DAV:   9    -0.165354338271E+03   -0.74568E-04   -0.30787E-04   800   0.856E-02    0.457E+00
DAV:  10    -0.165354399870E+03   -0.61599E-04   -0.23366E-04   816   0.847E-02    0.350E+00
DAV:  11    -0.165354449665E+03   -0.49795E-04   -0.20329E-04   816   0.674E-02    0.269E+00
DAV:  12    -0.165354486021E+03   -0.36357E-04   -0.12991E-04   800   0.607E-02    0.207E+00
DAV:  13    -0.165354512403E+03   -0.26382E-04   -0.96260E-05   800   0.494E-02    0.159E+00
DAV:  14    -0.165354531576E+03   -0.19172E-04   -0.71657E-05   800   0.434E-02
   1 F= -.16535453E+03 E0= -.16535453E+03  d E =-.627002E-27
```

```
* Integrated atomic properties
# Integrable properties 1 to 4
# Id   cp   ncp   Name  Z   mult     Volume            Pop             Lap          electrons
  1    1    1      Li   3   --   2.77631334E+01  2.10092482E+00 -1.93613962E-01  2.10073821E+00
  2    2    2      Na   11  --   6.81401162E+01  1.00579895E+01  1.60368272E-01  6.13077842E+00
  3    3    3      Na   11  --   6.11739506E+01  9.99539618E+00 -3.72410408E-02  6.13161855E+00
  4    4    4      Na   11  --   6.81324441E+01  1.00074635E+01  2.53588207E-01  6.12712598E+00
  5    5    5      Na   11  --   6.26440146E+01  1.00373791E+01 -5.71924710E-02  6.12767547E+00
  6    6    6      Na   11  --   6.22830580E+01  9.98699459E+00 -2.96731674E-02  6.12826298E+00
  7    7    7      Na   11  --   6.85358376E+01  1.01598664E+01  3.90749701E-01  6.12615956E+00
  8    8    8      Na   11  --   6.91072039E+01  1.05645627E+01 -4.45559032E-01  6.12183807E+00
  9    9    9      Na   11  --   6.35026061E+01  1.00056897E+01  5.09923621E-02  6.12530069E+00
  10   10   10     Cl   17  --   2.48899065E+02  1.74519454E+01  1.76512779E-01  7.85262592E+00
  11   11   11     Cl   17  --   2.42783272E+02  1.77688553E+01  1.43686834E+00  7.85489608E+00
  12   12   12     Cl   17  --   2.15880808E+02  1.77054743E+01 -2.77631858E+00  7.76603793E+00
  13   13   13     Cl   17  --   2.21397246E+02  1.77119151E+01 -1.60945001E-01  7.83747759E+00
  14   14   14     Cl   17  --   2.14523404E+02  1.77211875E+01 -6.51583651E-01  7.77571625E+00
  15   15   15     Cl   17  --   2.47417970E+02  1.79472638E+01 -6.16873693E-02  7.88725004E+00
  16   16   16     Cl   17  --   2.38862500E+02  1.98767656E+01 -4.15235605E+00  7.85395256E+00
  17   17   17     Cl   17  --   2.52013431E+02  1.77610528E+01 -3.34403646E-01  7.86947198E+00
  18   18   18     Cl   17  --   2.37438206E+02  1.76285934E+01 -1.53521614E+00  7.86569885E+00
  19   19   19     Cl   17  --   2.18820037E+02  1.94170135E+01  7.26653366E-02  7.81688932E+00
  20   20   20     Cl   17  --   2.34479124E+02  1.75723602E+01  1.13536846E-01  7.81270042E+00
  21   21   21     Cl   17  --   2.41011727E+02  1.74854033E+01 -1.47808363E+00  7.85836469E+00
  22   22   22     Cl   17  --   2.36257259E+02  1.76459872E+01 -4.57009135E-01  7.85296731E+00
  23   23   23     Cl   17  --   2.21611590E+02  1.76597461E+01 -1.64583759E-01  7.83878500E+00
  24   24   24     Cl   17  --   2.23437021E+02  1.77525365E+01 -1.44711402E-01  7.75154435E+00
  25   25   25     Cl   17  --   2.21293708E+02  1.80276530E+01 -2.47843419E-01  7.80015468E+00
  26   26   26     Cl   17  --   2.19871391E+02  1.73656914E+01  2.07884458E+00  7.79514783E+00
  27   27   27     Cl   17  --   2.04381411E+02  1.73227032E+01 -5.00602532E-01  7.78102722E+00
  28   28   28     Cl   17  --   2.37474007E+02  1.75842997E+01 -1.13151206E+00  7.86479621E+00
  29   29   29     Cl   17  --   2.18462150E+02  1.74750409E+01  8.60783177E-01  7.81770601E+00
  30   30   30     Cu   29  --   1.25503740E+02  2.76499331E+01 -5.97622662E-01  1.04272460E+01
  31   31   31     Ga   31  --   1.67879668E+02  3.04670186E+01  3.04388636E+00  1.23019601E+01
  32   32   32     Ag   47  --   1.53638419E+02  4.53287275E+01  3.62023857E-02  1.84203282E+01
  33   33   33     Cs   55  --   2.34201743E+02  5.26334134E+01  1.77347634E+00  8.15092422E+00
  34   34   34     Cs   55  --   2.37513666E+02  5.34591775E+01  5.92904824E+00  8.14574701E+00
  35   35   35     Cs   55  --   2.40575305E+02  5.39611715E+01  1.68791099E+00  8.14643797E+00
  36   36   36     Cs   55  --   2.37778562E+02  5.21924875E+01 -6.90195414E+00  8.14554113E+00
  37   37   37     Cs   55  --   2.39189901E+02  5.26685178E+01 -2.02029711E+00  8.14817529E+00
  38   38   38     Cs   55  --   2.43400112E+02  5.34911087E+01  3.92805556E+00  8.14069761E+00
  39   39   39     Cs   55  --   2.36670173E+02  5.17322707E+01  5.75582621E-02  8.14872387E+00
  40   40   40     Cs   55  --   2.32688239E+02  5.24052643E+01  2.02896221E+00  8.15151545E+00
------------------------------------------------------------------------------------------------
  Sum                            7.49663722E+03  9.65786845E+02  7.39008854E-12  3.14000005E+02
```

The error bar is the root of the sum of the squares of the two changes in each element's mean. It covers the settings and the choice between these two functionals, and not the choice of how to divide space.

| Element | First run (e) | Lighter settings (e) | HSE06 (e) | ± |
| --- | --- | --- | --- | --- |
| Cs | +0.848 | +0.849 | +0.853 | 0.004 |
| Na | +0.875 | +0.876 | +0.873 | 0.003 |
| Li | +0.905 | +0.904 | +0.899 | 0.005 |
| Ga | +0.661 | +0.664 | +0.698 | 0.034 |
| Cu | +0.582 | +0.581 | +0.573 | 0.008 |
| Ag | +0.576 | +0.576 | +0.580 | 0.004 |
| Cl | -0.825 | -0.826 | -0.828 | 0.002 |

Hirshfeld's rule divides space otherwise. It shares the density at each point among the atoms in proportion to their free, neutral densities, and usually gives smaller charges. Here it was applied to the smooth valence density of the first run.

```
* Integrated atomic properties
# Integrable properties 1 to 4
# Id   cp   ncp   Name  Z   mult     Volume            Pop             Lap          electrons
  1    1    1      Li   3   --   1.25920769E+02  2.86018712E+00  1.61610261E+00  2.84330203E+00
  2    2    2      Na   11  --   1.55707662E+02  1.07537746E+01  1.25258190E+00  6.77866979E+00
  3    3    3      Na   11  --   1.40062486E+02  1.08142104E+01  1.38198010E+00  6.81906900E+00
  4    4    4      Na   11  --   1.54550173E+02  1.07503362E+01  1.21381850E+00  6.77886722E+00
  5    5    5      Na   11  --   1.39626123E+02  1.07531046E+01  1.38932545E+00  6.81512493E+00
  6    6    6      Na   11  --   1.45074419E+02  1.08003717E+01  1.40200176E+00  6.81324613E+00
  7    7    7      Na   11  --   1.55613015E+02  1.07906956E+01  1.27337206E+00  6.78184652E+00
  8    8    8      Na   11  --   1.59994524E+02  1.07913792E+01  1.30434983E+00  6.77249363E+00
  9    9    9      Na   11  --   1.43482840E+02  1.08387667E+01  1.40362390E+00  6.81084647E+00
  10   10   10     Cl   17  --   1.59098532E+02  1.71882353E+01 -1.41131574E+00  7.17808222E+00
  11   11   11     Cl   17  --   1.69039690E+02  1.73336867E+01 -1.34239952E+00  7.28822575E+00
  12   12   12     Cl   17  --   1.61103805E+02  1.69971065E+01 -1.16007634E+00  7.25090115E+00
  13   13   13     Cl   17  --   1.56370996E+02  1.70713847E+01 -1.31751999E+00  7.23238909E+00
  14   14   14     Cl   17  --   1.51267814E+02  1.70737094E+01 -1.14605226E+00  7.15889177E+00
  15   15   15     Cl   17  --   1.62293975E+02  1.69987670E+01 -1.45546437E+00  7.19926150E+00
  16   16   16     Cl   17  --   1.67050151E+02  1.70292351E+01 -1.34118996E+00  7.28748217E+00
  17   17   17     Cl   17  --   1.71270376E+02  1.69488156E+01 -1.40348124E+00  7.26617196E+00
  18   18   18     Cl   17  --   1.62235354E+02  1.73689272E+01 -1.34349160E+00  7.24022200E+00
  19   19   19     Cl   17  --   1.56103031E+02  1.70275044E+01 -1.21706273E+00  7.23733094E+00
  20   20   20     Cl   17  --   1.58694515E+02  1.73317573E+01 -1.34413958E+00  7.16800958E+00
  21   21   21     Cl   17  --   1.68909464E+02  1.70720692E+01 -1.35001999E+00  7.28974004E+00
  22   22   22     Cl   17  --   1.67214550E+02  1.70280443E+01 -1.33832251E+00  7.28745978E+00
  23   23   23     Cl   17  --   1.56736897E+02  1.71079820E+01 -1.31723631E+00  7.23478834E+00
  24   24   24     Cl   17  --   1.57708879E+02  1.68948955E+01 -1.01555579E+00  7.18697044E+00
  25   25   25     Cl   17  --   1.53201323E+02  1.70712363E+01 -1.16571622E+00  7.20107115E+00
  26   26   26     Cl   17  --   1.61406080E+02  1.73247548E+01 -1.33823639E+00  7.22463319E+00
  27   27   27     Cl   17  --   1.54307038E+02  1.70003687E+01 -1.14364852E+00  7.24321491E+00
  28   28   28     Cl   17  --   1.62290364E+02  1.73501025E+01 -1.33663174E+00  7.24076396E+00
  29   29   29     Cl   17  --   1.55921645E+02  1.72717573E+01 -1.21944352E+00  7.23754497E+00
  30   30   30     Cu   29  --   1.45609416E+02  2.89303660E+01 -4.58642063E-02  1.08036409E+01
  31   31   31     Ga   31  --   1.95526623E+02  3.06731737E+01  9.14483983E-01  1.27499111E+01
  32   32   32     Ag   47  --   1.75731242E+02  4.86844435E+01  1.34210660E-01  1.87173567E+01
  33   33   33     Cs   55  --   3.02022755E+02  5.43420696E+01  1.56130240E+00  8.74069016E+00
  34   34   34     Cs   55  --   3.03474654E+02  5.30483193E+01  1.57273359E+00  8.73275582E+00
  35   35   35     Cs   55  --   3.09899487E+02  5.33528838E+01  1.53357105E+00  8.72366460E+00
  36   36   36     Cs   55  --   3.07941606E+02  5.40936557E+01  1.57008048E+00  8.73525817E+00
  37   37   37     Cs   55  --   3.07211803E+02  5.31749355E+01  1.51571440E+00  8.72469243E+00
  38   38   38     Cs   55  --   3.11766724E+02  5.76685381E+01  1.56290201E+00  8.72452728E+00
  39   39   39     Cs   55  --   3.04942390E+02  5.32064677E+01  1.56521435E+00  8.73484382E+00
  40   40   40     Cs   55  --   3.00254028E+02  5.76583400E+01  1.58549950E+00  8.74603931E+00
------------------------------------------------------------------------------------------------
  Sum                            7.49663722E+03  9.76476359E+02  7.11970927E-10  3.14000001E+02
```

critic2 took 72.8 s, reading the grids included, with 16 threads (Intel(R) Xeon(R) Processor @ 2.80GHz).

| Element | Valence | Mean N | Hirshfeld charge (e) | Bader charge (e) |
| --- | --- | --- | --- | --- |
| Cs | 9 | 8.733 | +0.267 | +0.848 |
| Na | 7 | 6.796 | +0.204 | +0.875 |
| Li | 3 | 2.843 | +0.157 | +0.905 |
| Ga | 13 | 12.750 | +0.250 | +0.661 |
| Cu | 11 | 10.804 | +0.196 | +0.582 |
| Ag | 19 | 18.717 | +0.283 | +0.576 |
| Cl | 7 | 7.233 | -0.233 | -0.825 |

The nominal charges are oxidation states that were assumed with the composition, and not calculated, so they need not be this structure's. Against them the mean Bader charges are Cs +0.85 for +1 (85%), Na +0.88 for +1 (88%), Li +0.90 for +1 (90%), Ga +0.66 for +1 (66%), Cu +0.58 for +1 (58%), Ag +0.58 for +1 (58%) and Cl -0.83 for -1 (83%).

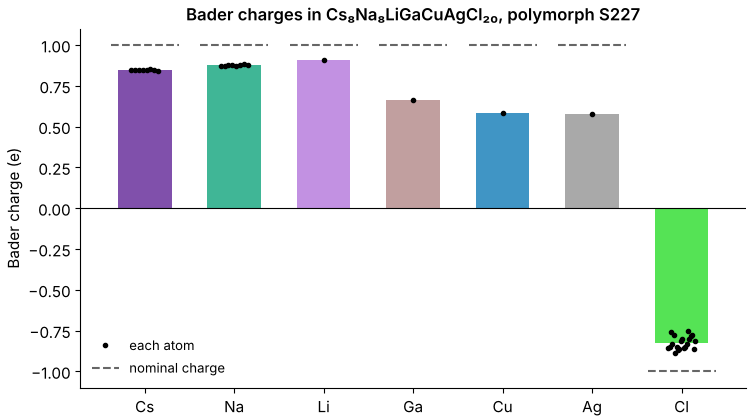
The Bader charge of each atom (dots) and each element's mean (bars), with the assumed nominal charges (dashed).

Neighbours are pairs with no third atom in the sphere that they span, and within 1.2 times either atom's nearest distance, with each distance scaled by the two covalent radii. A contact with under a fifth of the density of the densest one between the same elements is left out, as is one whose line dips twice. Along each pair's straight line the density of all electrons was interpolated, and its least value found. That lies close to the bond critical point of an unbent bond. It is low where closed shells touch, and higher where electrons are shared. Its place divides the distance into two radii.

| Pair | Distance (Å) | In the cell | Least density (e/Å³) | First radius (Å) | Second radius (Å) |
| --- | --- | --- | --- | --- | --- |
| Cu–Cl15 | 2.209 | 1 | 0.550 | 1.02 | 1.19 |
| Cu–Cl5 | 2.226 | 1 | 0.523 | 1.02 | 1.20 |
| Cu–Cl18 | 2.350 | 1 | 0.407 | 1.08 | 1.27 |
| Ag–Cl3 | 2.580 | 1 | 0.331 | 1.26 | 1.32 |
| Ag–Cl16 | 2.652 | 1 | 0.282 | 1.30 | 1.35 |
| Ag–Cl10 | 2.800 | 1 | 0.211 | 1.37 | 1.43 |
| Ag–Cl20 | 2.804 | 1 | 0.210 | 1.37 | 1.43 |
| Ag–Cl1 | 2.867 | 1 | 0.183 | 1.40 | 1.46 |
| Ga–Cl17 | 2.615 | 1 | 0.274 | 1.18 | 1.44 |
| Ga–Cl11 | 2.639 | 1 | 0.261 | 1.19 | 1.45 |
| Ga–Cl4 | 2.899 | 1 | 0.160 | 1.33 | 1.57 |
| Ga–Cl14 | 2.927 | 1 | 0.152 | 1.38 | 1.55 |
| Li–Cl6 | 2.318 | 1 | 0.142 | 0.79 | 1.53 |
| Li–Cl8 | 2.336 | 1 | 0.139 | 0.79 | 1.54 |
| Li–Cl1 | 2.439 | 1 | 0.105 | 0.83 | 1.61 |
| Li–Cl5 | 2.738 | 1 | 0.048 | 0.90 | 1.83 |
| Na1–Cl14 | 2.693 | 1 | 0.106 | 1.10 | 1.59 |
| Na1–Cl4 | 2.695 | 1 | 0.105 | 1.10 | 1.59 |
| Na1–Cl16 | 2.695 | 1 | 0.107 | 1.10 | 1.59 |
| Na2–Cl4 | 2.709 | 1 | 0.102 | 1.11 | 1.60 |
| Na4–Cl10 | 2.724 | 1 | 0.099 | 1.12 | 1.61 |
| Na6–Cl13 | 2.724 | 1 | 0.101 | 1.12 | 1.61 |
| Na8–Cl19 | 2.727 | 1 | 0.098 | 1.12 | 1.61 |
| Na3–Cl19 | 2.728 | 1 | 0.098 | 1.12 | 1.61 |
| Na3–Cl9 | 2.731 | 1 | 0.098 | 1.12 | 1.61 |
| Na8–Cl20 | 2.731 | 1 | 0.098 | 1.12 | 1.61 |
| Na1–Cl7 | 2.735 | 1 | 0.099 | 1.12 | 1.61 |
| Na4–Cl16 | 2.736 | 1 | 0.094 | 1.12 | 1.61 |
| Na4–Cl9 | 2.740 | 1 | 0.096 | 1.12 | 1.62 |
| Na5–Cl10 | 2.747 | 1 | 0.093 | 1.13 | 1.62 |
| Na6–Cl20 | 2.748 | 1 | 0.094 | 1.13 | 1.62 |
| Na6–Cl10 | 2.749 | 1 | 0.093 | 1.13 | 1.62 |
| Na2–Cl20 | 2.750 | 1 | 0.093 | 1.13 | 1.62 |
| Na6–Cl6 | 2.751 | 1 | 0.092 | 1.13 | 1.62 |
| Na8–Cl16 | 2.754 | 1 | 0.091 | 1.13 | 1.62 |
| Na7–Cl2 | 2.755 | 1 | 0.095 | 1.13 | 1.63 |
| Na5–Cl15 | 2.760 | 1 | 0.090 | 1.13 | 1.63 |
| Na5–Cl14 | 2.761 | 1 | 0.091 | 1.13 | 1.63 |
| Na2–Cl11 | 2.771 | 1 | 0.088 | 1.14 | 1.63 |
| Na5–Cl19 | 2.778 | 1 | 0.088 | 1.14 | 1.64 |
| Na2–Cl5 | 2.779 | 1 | 0.086 | 1.14 | 1.64 |
| Na2–Cl9 | 2.779 | 1 | 0.088 | 1.14 | 1.64 |
| Na7–Cl16 | 2.780 | 1 | 0.085 | 1.14 | 1.64 |
| Na7–Cl11 | 2.791 | 1 | 0.083 | 1.14 | 1.65 |
| Na3–Cl12 | 2.812 | 1 | 0.083 | 1.12 | 1.69 |
| Na5–Cl11 | 2.817 | 1 | 0.078 | 1.15 | 1.66 |
| Na7–Cl19 | 2.817 | 1 | 0.080 | 1.15 | 1.66 |
| Na4–Cl14 | 2.820 | 1 | 0.080 | 1.16 | 1.66 |
| Na7–Cl9 | 2.821 | 1 | 0.079 | 1.16 | 1.66 |
| Na2–Cl1 | 2.838 | 1 | 0.075 | 1.16 | 1.67 |
| Na3–Cl6 | 2.854 | 1 | 0.074 | 1.14 | 1.71 |
| Na5–Cl1 | 2.862 | 1 | 0.070 | 1.17 | 1.69 |
| Na8–Cl15 | 2.875 | 1 | 0.069 | 1.18 | 1.70 |
| Na8–Cl4 | 2.884 | 1 | 0.069 | 1.15 | 1.73 |
| Na4–Cl5 | 2.889 | 1 | 0.066 | 1.18 | 1.70 |
| Na6–Cl11 | 2.899 | 1 | 0.067 | 1.16 | 1.74 |
| Na4–Cl6 | 2.910 | 1 | 0.065 | 1.16 | 1.75 |
| Na1–Cl1 | 2.928 | 1 | 0.061 | 1.17 | 1.76 |
| Na3–Cl1 | 2.928 | 1 | 0.062 | 1.17 | 1.76 |
| Na8–Cl6 | 2.928 | 1 | 0.061 | 1.17 | 1.76 |
| Cs1–Cl4 | 3.346 | 1 | 0.097 | 1.71 | 1.64 |
| Cs4–Cl10 | 3.377 | 1 | 0.091 | 1.72 | 1.65 |
| Cs5–Cl14 | 3.387 | 1 | 0.090 | 1.73 | 1.66 |
| Cs8–Cl20 | 3.400 | 1 | 0.087 | 1.73 | 1.67 |
| Cs7–Cl19 | 3.409 | 1 | 0.086 | 1.74 | 1.67 |
| Cs1–Cl18 | 3.422 | 1 | 0.085 | 1.75 | 1.68 |
| Cs7–Cl14 | 3.423 | 1 | 0.084 | 1.75 | 1.68 |
| Cs5–Cl2 | 3.424 | 1 | 0.086 | 1.75 | 1.68 |
| Cs5–Cl12 | 3.425 | 1 | 0.086 | 1.75 | 1.68 |
| Cs3–Cl9 | 3.430 | 1 | 0.083 | 1.75 | 1.68 |
| Cs8–Cl18 | 3.430 | 1 | 0.084 | 1.75 | 1.68 |
| Cs6–Cl20 | 3.434 | 1 | 0.082 | 1.75 | 1.68 |
| Cs8–Cl8 | 3.435 | 1 | 0.084 | 1.75 | 1.68 |
| Cs8–Cl13 | 3.436 | 1 | 0.084 | 1.75 | 1.68 |
| Cs3–Cl17 | 3.438 | 1 | 0.082 | 1.75 | 1.68 |
| Cs3–Cl7 | 3.438 | 1 | 0.084 | 1.75 | 1.68 |
| Cs7–Cl17 | 3.439 | 1 | 0.082 | 1.75 | 1.69 |
| Cs2–Cl10 | 3.443 | 1 | 0.081 | 1.76 | 1.69 |
| Cs1–Cl2 | 3.446 | 1 | 0.082 | 1.76 | 1.69 |
| Cs4–Cl8 | 3.452 | 1 | 0.081 | 1.76 | 1.69 |
| Cs2–Cl3 | 3.454 | 1 | 0.080 | 1.76 | 1.69 |
| Cs3–Cl2 | 3.458 | 1 | 0.081 | 1.76 | 1.69 |
| Cs3–Cl12 | 3.460 | 1 | 0.080 | 1.76 | 1.70 |
| Cs2–Cl13 | 3.461 | 1 | 0.080 | 1.77 | 1.70 |
| Cs7–Cl7 | 3.464 | 1 | 0.079 | 1.77 | 1.70 |
| Cs3–Cl4 | 3.468 | 1 | 0.077 | 1.77 | 1.70 |
| Cs6–Cl15 | 3.470 | 1 | 0.077 | 1.77 | 1.70 |
| Cs1–Cl12 | 3.471 | 1 | 0.078 | 1.77 | 1.70 |
| Cs2–Cl18 | 3.471 | 1 | 0.078 | 1.77 | 1.70 |
| Cs8–Cl3 | 3.471 | 1 | 0.078 | 1.77 | 1.70 |
| Cs4–Cl13 | 3.475 | 1 | 0.078 | 1.77 | 1.70 |
| Cs6–Cl13 | 3.475 | 1 | 0.078 | 1.77 | 1.70 |
| Cs2–Cl5 | 3.478 | 1 | 0.075 | 1.77 | 1.70 |
| Cs8–Cl5 | 3.478 | 1 | 0.076 | 1.77 | 1.70 |
| Cs5–Cl7 | 3.480 | 1 | 0.077 | 1.77 | 1.71 |
| Cs7–Cl12 | 3.486 | 1 | 0.076 | 1.78 | 1.71 |
| Cs6–Cl3 | 3.489 | 1 | 0.075 | 1.78 | 1.71 |
| Cs1–Cl7 | 3.490 | 1 | 0.076 | 1.78 | 1.71 |
| Cs1–Cl19 | 3.491 | 1 | 0.074 | 1.78 | 1.71 |
| Cs4–Cl15 | 3.498 | 1 | 0.073 | 1.78 | 1.71 |
| Cs6–Cl18 | 3.501 | 1 | 0.073 | 1.79 | 1.72 |
| Cs8–Cl17 | 3.502 | 1 | 0.073 | 1.79 | 1.72 |
| Cs4–Cl18 | 3.509 | 1 | 0.072 | 1.79 | 1.72 |
| Cs2–Cl8 | 3.511 | 1 | 0.073 | 1.79 | 1.72 |
| Cs7–Cl2 | 3.511 | 1 | 0.073 | 1.79 | 1.72 |
| Cs7–Cl18 | 3.517 | 1 | 0.071 | 1.79 | 1.72 |
| Cs5–Cl9 | 3.522 | 1 | 0.069 | 1.80 | 1.73 |
| Cs6–Cl8 | 3.526 | 1 | 0.070 | 1.80 | 1.73 |
| Cs4–Cl3 | 3.536 | 1 | 0.069 | 1.80 | 1.73 |
| Cs1–Cl17 | 3.546 | 1 | 0.068 | 1.81 | 1.74 |
| Cs5–Cl17 | 3.572 | 1 | 0.065 | 1.82 | 1.75 |
| Cs2–Cl7 | 3.576 | 1 | 0.065 | 1.82 | 1.75 |
| Cs5–Cl13 | 3.579 | 1 | 0.065 | 1.83 | 1.75 |
| Cs4–Cl7 | 3.583 | 1 | 0.064 | 1.83 | 1.76 |
| Cs8–Cl2 | 3.606 | 1 | 0.061 | 1.84 | 1.77 |
| Cs7–Cl13 | 3.613 | 1 | 0.061 | 1.84 | 1.77 |
| Cs4–Cl12 | 3.625 | 1 | 0.060 | 1.85 | 1.78 |
| Cs1–Cl3 | 3.649 | 1 | 0.056 | 1.86 | 1.79 |
| Cs3–Cl3 | 3.651 | 1 | 0.055 | 1.86 | 1.79 |
| Cs6–Cl12 | 3.702 | 1 | 0.052 | 1.89 | 1.81 |
| Cs2–Cl2 | 3.707 | 1 | 0.051 | 1.89 | 1.82 |
| Cs6–Cl17 | 3.772 | 1 | 0.044 | 1.92 | 1.85 |
| Cs3–Cl8 | 3.828 | 1 | 0.041 | 1.95 | 1.88 |
| Cs5–Cl8 | 3.853 | 1 | 0.038 | 1.97 | 1.89 |
| Cs2–Cu | 3.993 | 1 | 0.035 | 2.04 | 1.96 |
| Cs8–Cu | 4.005 | 1 | 0.036 | 2.00 | 2.00 |
| Na1–Ag | 3.749 | 1 | 0.032 | 1.42 | 2.32 |
| Na8–Ag | 3.801 | 1 | 0.034 | 1.41 | 2.39 |
| Na3–Ga | 3.429 | 1 | 0.031 | 1.34 | 2.09 |
| Cs1–Ga | 4.002 | 1 | 0.030 | 2.04 | 1.96 |
| Cs5–Ga | 4.057 | 1 | 0.028 | 2.07 | 1.99 |
| Na3–Na4 | 3.784 | 1 | 0.028 | 2.27 | 1.51 |
| Na2–Na7 | 3.822 | 1 | 0.028 | 2.33 | 1.49 |
| Cs6–Ag | 4.281 | 1 | 0.025 | 2.14 | 2.14 |
| Cs2–Ag | 4.287 | 1 | 0.025 | 2.14 | 2.14 |
| Cs2–Cs5 | 4.004 | 1 | 0.031 | 2.00 | 2.00 |
| Cs3–Cs8 | 4.025 | 1 | 0.030 | 2.01 | 2.01 |
| Cs7–Cs8 | 4.031 | 1 | 0.029 | 2.02 | 2.02 |
| Cs3–Cs4 | 4.032 | 1 | 0.029 | 2.02 | 2.02 |
| Cs4–Cs7 | 4.055 | 1 | 0.028 | 2.03 | 2.03 |
| Cs1–Cs2 | 4.060 | 1 | 0.028 | 2.03 | 2.03 |
| Cs5–Cs6 | 4.095 | 1 | 0.026 | 2.05 | 2.05 |
| Cs4–Cs6 | 4.110 | 1 | 0.025 | 2.06 | 2.06 |
| Cs1–Cs7 | 4.138 | 1 | 0.024 | 2.07 | 2.07 |
| Cs3–Cs5 | 4.145 | 1 | 0.024 | 2.07 | 2.07 |
| Cs1–Cs6 | 4.160 | 1 | 0.023 | 2.08 | 2.08 |
| Cs2–Cs4 | 4.166 | 1 | 0.022 | 2.08 | 2.08 |
| Cs6–Cs8 | 4.213 | 1 | 0.021 | 2.11 | 2.11 |
| Cs5–Cs7 | 4.214 | 1 | 0.021 | 2.11 | 2.11 |
| Cs1–Cs3 | 4.222 | 1 | 0.021 | 2.11 | 2.11 |
| Cs2–Cs8 | 4.235 | 1 | 0.020 | 2.12 | 2.12 |
| Cs8–Li | 4.026 | 1 | 0.023 | 2.25 | 1.77 |
| Cs2–Li | 4.140 | 1 | 0.022 | 2.24 | 1.90 |
| Cs6–Na8 | 4.290 | 1 | 0.016 | 2.45 | 1.84 |
| Cs4–Na6 | 4.336 | 1 | 0.020 | 2.38 | 1.95 |
| Cs8–Na6 | 4.364 | 1 | 0.021 | 2.36 | 2.01 |
| Cs3–Na1 | 4.375 | 1 | 0.020 | 2.32 | 2.06 |
| Cs6–Na6 | 4.389 | 1 | 0.019 | 2.33 | 2.06 |
| Cs7–Na7 | 4.395 | 1 | 0.018 | 2.42 | 1.98 |

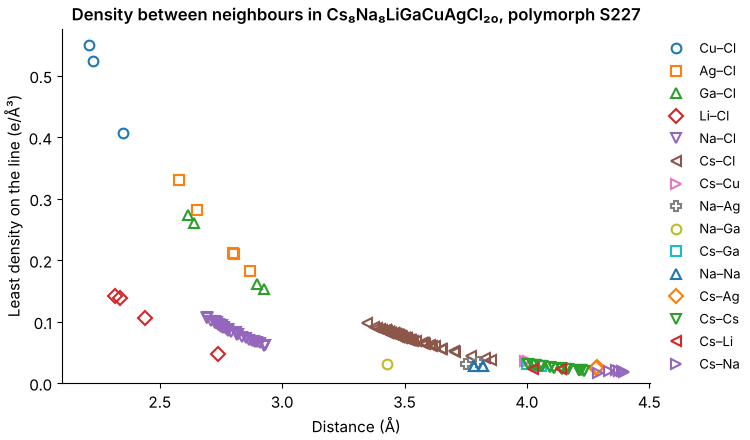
The least electron density on the straight line between each pair of neighbours, against their distance.

This is the density in e/Å³ along the densest contact of each pair of elements, against the share of the way from the first atom to the second.

| Share | Cu–Cl, 2.21 Å | Ag–Cl, 2.58 Å | Ga–Cl, 2.61 Å | Li–Cl, 2.32 Å | Na–Cl, 2.69 Å | Cs–Cl, 3.35 Å | Cs–Cu, 4.01 Å | Na–Ag, 3.80 Å | Na–Ga, 3.43 Å | Cs–Ga, 4.00 Å | Na–Na, 3.82 Å | Cs–Ag, 4.29 Å | Cs–Cs, 4.00 Å | Cs–Li, 4.03 Å | Cs–Na, 4.36 Å |
| --- | --- | --- | --- | --- | --- | --- | --- | --- | --- | --- | --- | --- | --- | --- | --- |
| 0.15 | 31.1 | 17.8 | 20.3 | 2.35 | 7.42 | 10.8 | 4.57 | 2.02 | 3.13 | 4.59 | 1.97 | 3.38 | 4.58 | 4.46 | 3.14 |
| 0.20 | 13.1 | 10.4 | 5.93 | 0.789 | 2.58 | 2.87 | 1.58 | 0.463 | 0.818 | 1.59 | 0.45 | 1.3 | 1.59 | 1.56 | 1.24 |
| 0.25 | 5.09 | 4.83 | 1.93 | 0.304 | 0.901 | 1.4 | 0.805 | 0.122 | 0.227 | 0.812 | 0.117 | 0.625 | 0.818 | 0.794 | 0.584 |
| 0.30 | 2.1 | 2.12 | 0.808 | 0.162 | 0.337 | 0.797 | 0.386 | 0.0478 | 0.0728 | 0.39 | 0.0441 | 0.275 | 0.396 | 0.379 | 0.251 |
| 0.35 | 1.02 | 0.985 | 0.44 | 0.144 | 0.153 | 0.435 | 0.176 | 0.0346 | 0.0352 | 0.178 | 0.03 | 0.116 | 0.181 | 0.171 | 0.105 |
| 0.40 | 0.648 | 0.524 | 0.308 | 0.179 | 0.108 | 0.233 | 0.0818 | 0.0349 | 0.031 | 0.0809 | 0.0282 | 0.052 | 0.0823 | 0.0777 | 0.0469 |
| 0.45 | 0.551 | 0.357 | 0.274 | 0.249 | 0.123 | 0.133 | 0.0455 | 0.0389 | 0.0391 | 0.0422 | 0.0288 | 0.0299 | 0.0417 | 0.0398 | 0.0269 |
| 0.50 | 0.594 | 0.334 | 0.298 | 0.36 | 0.178 | 0.0984 | 0.0361 | 0.0454 | 0.0565 | 0.0308 | 0.029 | 0.0255 | 0.0311 | 0.0266 | 0.0213 |
| 0.55 | 0.738 | 0.403 | 0.38 | 0.529 | 0.278 | 0.111 | 0.0408 | 0.0565 | 0.0854 | 0.0343 | 0.0284 | 0.0301 | 0.0417 | 0.0234 | 0.0206 |
| 0.60 | 0.969 | 0.559 | 0.538 | 0.774 | 0.445 | 0.171 | 0.0556 | 0.0795 | 0.132 | 0.051 | 0.0275 | 0.0438 | 0.0822 | 0.0243 | 0.0213 |
| 0.65 | 1.28 | 0.82 | 0.796 | 1.11 | 0.71 | 0.301 | 0.0855 | 0.136 | 0.208 | 0.087 | 0.0291 | 0.0754 | 0.181 | 0.0263 | 0.0225 |
| 0.70 | 1.66 | 1.2 | 1.17 | 1.53 | 1.1 | 0.551 | 0.147 | 0.287 | 0.339 | 0.158 | 0.0431 | 0.158 | 0.396 | 0.0283 | 0.0271 |
| 0.75 | 2.02 | 1.65 | 1.64 | 1.94 | 1.6 | 0.981 | 0.306 | 0.756 | 0.623 | 0.308 | 0.116 | 0.404 | 0.818 | 0.0323 | 0.0531 |
| 0.80 | 2.9 | 2.13 | 2.11 | 2.6 | 2.09 | 1.59 | 0.866 | 2.34 | 1.57 | 0.754 | 0.449 | 1.3 | 1.59 | 0.055 | 0.204 |
| 0.85 | 9.47 | 4.59 | 4.34 | 7.5 | 3.88 | 2.25 | 3.54 | 7.63 | 6.4 | 3 | 1.97 | 4.89 | 4.58 | 0.223 | 1.04 |

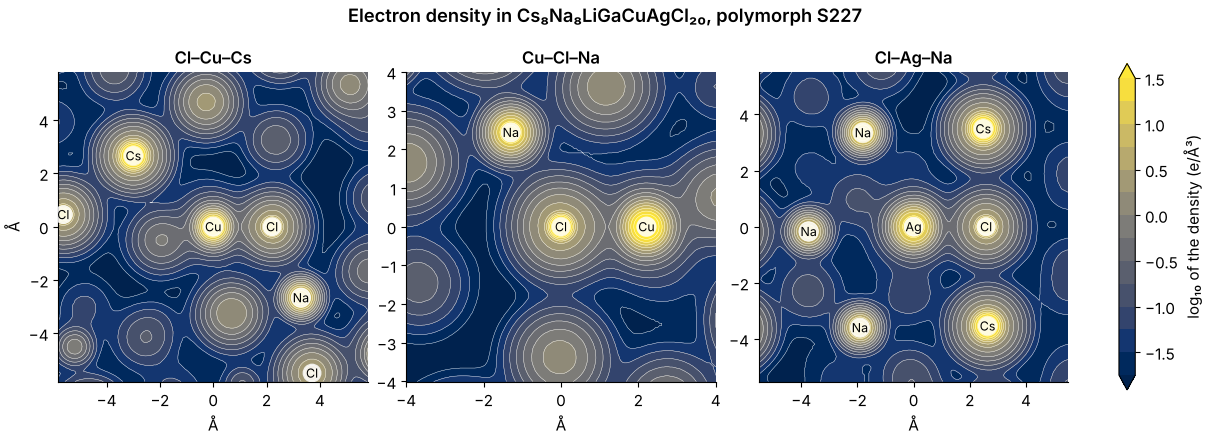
The density of all electrons in planes through Cl–Cu–Cs, Cu–Cl–Na and Cl–Ag–Na, with contours a quarter of a decade apart. Atoms within 0.35 Å of a plane are labelled.

The electron localisation function, ELF, is near 1 where electrons pair, 0.5 in a uniform gas, and near 0 between closed shells. It was found from the smooth valence orbitals on a grid of 60×60×80 points, so it is only qualitative near a nucleus, and means nothing inside the cores. These are its values along the same lines.

| Share | Cu–Cl | Ag–Cl | Ga–Cl | Li–Cl | Na–Cl | Cs–Cl | Cs–Cu | Na–Ag | Na–Ga | Cs–Ga | Na–Na | Cs–Ag | Cs–Cs | Cs–Li | Cs–Na |
| --- | --- | --- | --- | --- | --- | --- | --- | --- | --- | --- | --- | --- | --- | --- | --- |
| 0.25 | 0.09 | 0.59 | 0.18 | 0.14 | 0.33 | 0.90 | 0.90 | 0.06 | 0.20 | 0.90 | 0.06 | 0.88 | 0.90 | 0.90 | 0.88 |
| 0.30 | 0.14 | 0.47 | 0.20 | 0.00 | 0.17 | 0.89 | 0.82 | 0.01 | 0.03 | 0.84 | 0.01 | 0.77 | 0.85 | 0.83 | 0.75 |
| 0.35 | 0.14 | 0.29 | 0.17 | 0.05 | 0.04 | 0.81 | 0.60 | 0.01 | 0.01 | 0.66 | 0.01 | 0.44 | 0.72 | 0.63 | 0.38 |
| 0.40 | 0.13 | 0.16 | 0.18 | 0.29 | 0.02 | 0.55 | 0.18 | 0.02 | 0.02 | 0.25 | 0.02 | 0.09 | 0.34 | 0.23 | 0.07 |
| 0.45 | 0.21 | 0.11 | 0.25 | 0.64 | 0.13 | 0.16 | 0.03 | 0.03 | 0.19 | 0.04 | 0.02 | 0.02 | 0.04 | 0.04 | 0.02 |
| 0.50 | 0.45 | 0.18 | 0.38 | 0.81 | 0.49 | 0.05 | 0.02 | 0.04 | 0.62 | 0.02 | 0.02 | 0.01 | 0.01 | 0.02 | 0.01 |
| 0.55 | 0.70 | 0.42 | 0.58 | 0.86 | 0.76 | 0.11 | 0.03 | 0.05 | 0.81 | 0.03 | 0.02 | 0.03 | 0.04 | 0.02 | 0.02 |
| 0.60 | 0.82 | 0.70 | 0.75 | 0.88 | 0.84 | 0.42 | 0.07 | 0.06 | 0.81 | 0.13 | 0.02 | 0.05 | 0.34 | 0.03 | 0.02 |
| 0.65 | 0.86 | 0.83 | 0.83 | 0.89 | 0.88 | 0.73 | 0.10 | 0.10 | 0.73 | 0.32 | 0.01 | 0.08 | 0.72 | 0.04 | 0.01 |
| 0.70 | 0.85 | 0.85 | 0.86 | 0.88 | 0.89 | 0.84 | 0.13 | 0.17 | 0.48 | 0.42 | 0.01 | 0.14 | 0.85 | 0.03 | 0.01 |
| 0.75 | 0.80 | 0.84 | 0.84 | 0.84 | 0.88 | 0.88 | 0.15 | 0.32 | 0.30 | 0.29 | 0.06 | 0.24 | 0.90 | 0.01 | 0.01 |

| Pair | Mean ELF where the density is least |
| --- | --- |
| Cu–Cl | 0.22 |
| Ag–Cl | 0.12 |
| Ga–Cl | 0.21 |
| Li–Cl | 0.02 |
| Na–Cl | 0.02 |
| Cs–Cl | 0.04 |
| Cs–Cu | 0.02 |
| Na–Ag | 0.02 |
| Na–Ga | 0.01 |
| Cs–Ga | 0.02 |
| Na–Na | 0.02 |
| Cs–Ag | 0.01 |
| Cs–Cs | 0.01 |
| Cs–Li | 0.02 |
| Cs–Na | 0.01 |

Its maxima above 0.6 that lie over 0.45 Å from every nucleus mark bonding pairs, lone pairs, or the closed outer shell of an anion or a cation. One this close to a heavy atom can lie inside its core. In a void with almost no density the function is unreliable. Those over 0.5 Å beyond the nearest atom's covalent radius aren't listed. This is the highest beside each site.

| Nearest site | ELF | Fractional position | Distance (Å) | Next nearest | Its distance (Å) |
| --- | --- | --- | --- | --- | --- |
| Cs6 | 0.91 | 0.400 0.367 0.688 | 0.88 | Cl20 | 2.91 |
| Cs5 | 0.91 | 0.083 0.017 0.325 | 0.88 | Cl9 | 2.93 |
| Cs3 | 0.91 | 0.433 0.900 0.338 | 0.87 | Cl12 | 2.91 |
| Cs4 | 0.91 | 0.667 0.133 0.688 | 0.88 | Cl10 | 2.92 |
| Cs1 | 0.91 | 0.683 0.650 0.338 | 0.88 | Cl7 | 2.93 |
| Cs7 | 0.91 | 0.800 0.267 0.325 | 0.92 | Cl19 | 2.98 |
| Cs2 | 0.91 | 0.017 0.950 0.688 | 0.89 | Cl5 | 2.95 |
| Cs8 | 0.91 | 0.117 0.567 0.575 | 0.91 | Cl18 | 2.92 |
| Cl15 | 0.90 | 0.667 0.333 0.800 | 0.80 | Cu | 2.58 |
| Cl5 | 0.90 | 0.083 0.833 0.900 | 0.79 | Na4 | 2.12 |
| Cl11 | 0.89 | 0.000 0.417 0.038 | 0.77 | Na5 | 2.05 |
| Cl16 | 0.89 | 0.867 0.800 0.000 | 0.79 | Na4 | 2.02 |
| Cl18 | 0.89 | 0.750 0.450 0.600 | 0.79 | Cu | 2.62 |
| Cl3 | 0.89 | 0.650 0.783 0.612 | 0.79 | Cs2 | 2.70 |
| Cl20 | 0.89 | 0.350 0.567 0.788 | 0.76 | Cs8 | 2.78 |
| Cl10 | 0.89 | 0.867 0.083 0.788 | 0.77 | Na6 | 2.74 |
| Cl4 | 0.89 | 0.400 0.667 0.112 | 0.79 | Na2 | 1.94 |
| Cl6 | 0.89 | 0.317 0.150 0.900 | 0.76 | Li | 1.57 |
| Cl1 | 0.89 | 0.600 0.067 0.988 | 0.82 | Na5 | 2.04 |
| Cl9 | 0.89 | 0.217 0.933 0.212 | 0.78 | Na3 | 2.83 |
| Cl17 | 0.89 | 0.300 0.433 0.412 | 0.79 | Ga | 2.90 |
| Cl19 | 0.89 | 0.700 0.417 0.212 | 0.80 | Na3 | 2.79 |
| Cl14 | 0.89 | 0.917 0.183 0.112 | 0.77 | Na5 | 2.00 |
| Cl8 | 0.88 | 0.350 0.967 0.612 | 0.78 | Li | 2.82 |
| Cl12 | 0.88 | 0.583 0.267 0.400 | 0.76 | Cs7 | 2.84 |
| Cl2 | 0.88 | 0.017 0.650 0.400 | 0.79 | Cs7 | 2.86 |
| Cl7 | 0.88 | 0.833 0.033 0.400 | 0.78 | Cs5 | 2.89 |
| Cl13 | 0.88 | 0.000 0.200 0.600 | 0.79 | Cs2 | 2.89 |
| Ga | 0.85 | 0.283 0.250 0.175 | 1.46 | Na3 | 2.13 |
| Ag | 0.63 | 0.683 0.867 0.850 | 0.53 | Cl10 | 2.29 |

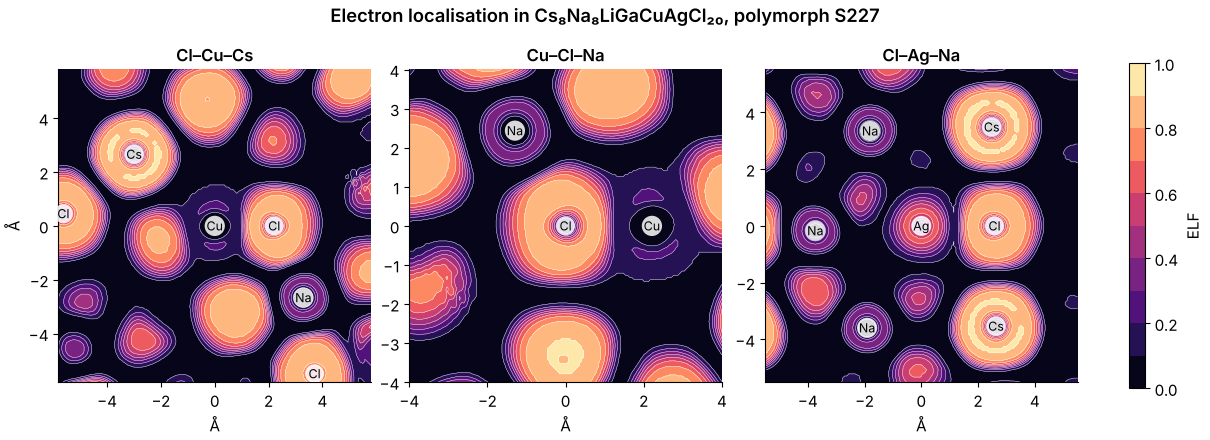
The electron localisation function of the valence electrons in planes through Cl–Cu–Cs, Cu–Cl–Na and Cl–Ag–Na. Atoms within 0.35 Å of a plane are labelled, and values inside their cores mean nothing. Any specks or ragged edges where the density is low are numerical noise.

VASP averages an electron's electrostatic energy in the smooth density over a small sphere round each nucleus. Between atoms of one element, a lower energy tends to bind the core electrons more tightly. It isn't a core level, which also feels exchange and correlation, and the true shape of the atom's own shells inside its sphere. So calculated core levels can split by more or less. These are VASP's values in eV, with the atoms in order of atomic number.

```
 average (electrostatic) potential at core
       1 -43.5352       2 -51.3693       3 -51.1807       4 -51.5616       5 -51.2267
       6 -51.1744       7 -51.4710       8 -51.4818       9 -51.2382      10-151.4237
      11-150.5679      12-150.9306      13-150.9326      14-151.6166      15-151.1870
      16-150.5661      17-150.8787      18-150.9031      19-150.9701      20-151.3656
      21-150.5947      22-150.6001      23-150.9119      24-151.2543      25-151.1205
      26-151.1075      27-150.9883      28-150.9074      29-150.9706      30 -60.8924
      31-118.4132      32 -95.9146      33 -75.6524      34 -75.7799      35 -75.7811
      36 -75.7446      37 -75.7852      38 -75.8538      39 -75.6505      40 -75.6990
```

| Site | Energy at the core (eV) | Below the element's mean (eV) | Madelung potential of the Bader charges (V) | Of the nominal charges (V) |
| --- | --- | --- | --- | --- |
| Cs1 | -75.652 | -0.09 | -5.93 | -7.15 |
| Cs2 | -75.780 | +0.04 | -5.83 | -6.87 |
| Cs3 | -75.781 | +0.04 | -5.98 | -7.21 |
| Cs4 | -75.745 | 0.00 | -5.92 | -7.05 |
| Cs5 | -75.785 | +0.04 | -5.78 | -6.88 |
| Cs6 | -75.854 | +0.11 | -5.83 | -6.90 |
| Cs7 | -75.650 | -0.09 | -6.16 | -7.43 |
| Cs8 | -75.699 | -0.04 | -5.92 | -7.09 |
| Na1 | -51.369 | +0.03 | -7.91 | -9.24 |
| Na2 | -51.181 | -0.16 | -8.20 | -9.59 |
| Na3 | -51.562 | +0.22 | -7.01 | -7.99 |
| Na4 | -51.227 | -0.11 | -7.89 | -9.04 |
| Na5 | -51.174 | -0.16 | -8.37 | -9.85 |
| Na6 | -51.471 | +0.13 | -7.72 | -8.93 |
| Na7 | -51.482 | +0.14 | -8.06 | -9.45 |
| Na8 | -51.238 | -0.10 | -8.03 | -9.26 |
| Li | -43.535 | 0.00 | -8.73 | -9.91 |
| Ga | -118.413 | 0.00 | -5.86 | -8.21 |
| Cu | -60.892 | 0.00 | -6.91 | -10.16 |
| Ag | -95.915 | 0.00 | -6.30 | -9.11 |
| Cl1 | -151.424 | +0.43 | +7.58 | +8.98 |
| Cl2 | -150.568 | -0.42 | +6.41 | +7.34 |
| Cl3 | -150.931 | -0.06 | +5.72 | +7.76 |
| Cl4 | -150.933 | -0.06 | +6.77 | +8.15 |
| Cl5 | -151.617 | +0.63 | +6.91 | +9.14 |
| Cl6 | -151.187 | +0.20 | +8.29 | +9.35 |
| Cl7 | -150.566 | -0.42 | +6.52 | +7.49 |
| Cl8 | -150.879 | -0.11 | +7.22 | +8.19 |
| Cl9 | -150.903 | -0.09 | +7.45 | +8.48 |
| Cl10 | -150.970 | -0.02 | +6.72 | +8.41 |
| Cl11 | -151.366 | +0.38 | +6.44 | +8.02 |
| Cl12 | -150.595 | -0.40 | +6.81 | +7.91 |
| Cl13 | -150.600 | -0.39 | +6.59 | +7.64 |
| Cl14 | -150.912 | -0.08 | +6.76 | +8.13 |
| Cl15 | -151.254 | +0.26 | +6.03 | +8.27 |
| Cl16 | -151.120 | +0.13 | +6.70 | +8.64 |
| Cl17 | -151.107 | +0.12 | +5.91 | +7.56 |
| Cl18 | -150.988 | 0.00 | +6.15 | +8.21 |
| Cl19 | -150.907 | -0.08 | +7.38 | +8.35 |
| Cl20 | -150.971 | -0.02 | +6.73 | +8.42 |

The Madelung potentials are Ewald sums over point charges at the other nuclei. A higher one binds electrons more tightly, but it leaves out the atom's own charge and the shapes of its neighbours, so it need not follow small shifts. Their energy, E = ½ Σ qV, is -2.83 eV per atom with the Bader charges and -4.15 with the nominal ones.

## Thermal expansion and heat capacity of polymorph S227

The phonons here are calculated in the learned interatomic potential that was used for the structure search.

A harmonic crystal doesn't expand. A real one does because its frequencies change with strain, so that straining it can lower the phonons' free energy at the cost of some elastic energy. Two routes are taken. The first expands to first order about the static structure, which gives every direction. The second finds the least of the free energy over several volumes, which also gives the bulk modulus against temperature, but it keeps the static shape of the cell at each volume. Neither includes the change of frequency that the phonons' own amplitudes bring.

### Polymorph S227

The structure (P1, 40 atoms) was taken from DFT and relaxed again in the learned potential, since phonons need a structure at rest in the forces that are used. Its volume went from 27.772 to 27.805 Å³ per atom, a change of 0.1%, and the furthest that an atom moved within the cell was 0.085 Å. The conventional cell is then a = 10.012, b = 10.045 and c = 12.319 Å, with α = 96.3°, β = 98.0° and γ = 112.8°.

The force constants come from moving each of the 40 atoms of the primitive cell by ±0.02 Å along three axes, in a supercell of 1400 atoms whose shortest repeat is 36.1 Å. On a mesh of 8×8×6 wave vectors, which avoids Γ, the frequencies reach 12.23 THz and average 3.66 THz. The lowest is 0.15 THz, so none is imaginary.

The mesh's modes are spread as follows, per atom of the crystal. Each mode is divided among the elements by their shares of its kinetic energy.

| Frequency (THz) | All | Li | Na | Cl | Cu | Ga | Ag | Cs |
| --- | --- | --- | --- | --- | --- | --- | --- | --- |
| 0.00 to 0.41 | 0.0027 | 0.0000 | 0.0002 | 0.0009 | 0.0001 | 0.0001 | 0.0001 | 0.0013 |
| 0.41 to 0.82 | 0.0247 | 0.0001 | 0.0017 | 0.0068 | 0.0007 | 0.0008 | 0.0018 | 0.0130 |
| 0.82 to 1.22 | 0.1242 | 0.0002 | 0.0045 | 0.0227 | 0.0037 | 0.0035 | 0.0213 | 0.0682 |
| 1.22 to 1.63 | 0.2904 | 0.0007 | 0.0084 | 0.0454 | 0.0124 | 0.0104 | 0.0297 | 0.1833 |
| 1.63 to 2.04 | 0.3070 | 0.0009 | 0.0144 | 0.0566 | 0.0205 | 0.0193 | 0.0085 | 0.1866 |
| 2.04 to 2.45 | 0.1922 | 0.0010 | 0.0232 | 0.0675 | 0.0149 | 0.0109 | 0.0029 | 0.0718 |
| 2.45 to 2.85 | 0.1865 | 0.0020 | 0.0410 | 0.1108 | 0.0024 | 0.0068 | 0.0017 | 0.0218 |
| 2.85 to 3.26 | 0.2186 | 0.0035 | 0.0403 | 0.1509 | 0.0013 | 0.0048 | 0.0011 | 0.0166 |
| 3.26 to 3.67 | 0.2794 | 0.0021 | 0.0440 | 0.2125 | 0.0015 | 0.0034 | 0.0009 | 0.0150 |
| 3.67 to 4.08 | 0.2698 | 0.0025 | 0.0423 | 0.2086 | 0.0014 | 0.0031 | 0.0007 | 0.0112 |
| 4.08 to 4.48 | 0.2221 | 0.0016 | 0.0500 | 0.1608 | 0.0013 | 0.0022 | 0.0008 | 0.0056 |
| 4.48 to 4.89 | 0.1780 | 0.0023 | 0.0549 | 0.1152 | 0.0010 | 0.0018 | 0.0007 | 0.0022 |
| 4.89 to 5.30 | 0.1436 | 0.0024 | 0.0494 | 0.0872 | 0.0010 | 0.0009 | 0.0013 | 0.0014 |
| 5.30 to 5.71 | 0.1527 | 0.0018 | 0.0619 | 0.0820 | 0.0012 | 0.0027 | 0.0024 | 0.0007 |
| 5.71 to 6.12 | 0.1331 | 0.0022 | 0.0604 | 0.0664 | 0.0008 | 0.0022 | 0.0005 | 0.0005 |
| 6.12 to 6.52 | 0.0918 | 0.0027 | 0.0513 | 0.0359 | 0.0003 | 0.0010 | 0.0003 | 0.0003 |
| 6.52 to 6.93 | 0.0599 | 0.0024 | 0.0364 | 0.0199 | 0.0002 | 0.0006 | 0.0001 | 0.0002 |
| 6.93 to 7.34 | 0.0477 | 0.0014 | 0.0146 | 0.0306 | 0.0004 | 0.0003 | 0.0001 | 0.0002 |
| 7.34 to 7.75 | 0.0005 | 0.0000 | 0.0003 | 0.0002 | 0.0000 | 0.0000 | 0.0000 | 0.0000 |
| 8.56 to 8.97 | 0.0250 | 0.0005 | 0.0002 | 0.0145 | 0.0098 | 0.0000 | 0.0000 | 0.0000 |
| 9.78 to 10.19 | 0.0215 | 0.0188 | 0.0004 | 0.0022 | 0.0000 | 0.0000 | 0.0000 | 0.0000 |
| 10.19 to 10.60 | 0.0035 | 0.0031 | 0.0001 | 0.0004 | 0.0000 | 0.0000 | 0.0000 | 0.0000 |
| 11.82 to 12.23 | 0.0250 | 0.0229 | 0.0001 | 0.0020 | 0.0000 | 0.0000 | 0.0000 | 0.0000 |

#### Heat capacity and entropy

With x = hν/kT, a mode adds k·x²eˣ/(eˣ − 1)² to the heat capacity, k[x/(eˣ − 1) − ln(1 − e⁻ˣ)] to the entropy, and hν/2 + kT ln(1 − e⁻ˣ) to the free energy. These are averaged over the mesh, and given per atom. The mean square frequency is 17.12 THz², which corresponds to a Debye temperature of (h/k)·√(5⟨ν²⟩/3) = 256 K.

| T (K) | Free energy (meV) | Energy (meV) | Entropy (k) | Cv (k) | Cv (J/(g K)) |
| --- | --- | --- | --- | --- | --- |
| 0 | 22.68 | 22.68 | 0.0000 | 0.0000 | 0.0000 |
| 30 | 22.42 | 23.31 | 0.3417 | 0.7125 | 0.1075 |
| 40 | 22.02 | 24.08 | 0.5960 | 1.0673 | 0.1610 |
| 50 | 21.39 | 25.14 | 0.8689 | 1.3818 | 0.2085 |
| 75 | 18.78 | 28.78 | 1.5473 | 1.9551 | 0.2950 |
| 100 | 14.77 | 33.39 | 2.1605 | 2.2952 | 0.3463 |
| 125 | 9.53 | 38.58 | 2.6966 | 2.5008 | 0.3773 |
| 150 | 3.20 | 44.11 | 3.1649 | 2.6310 | 0.3970 |
| 200 | −12.18 | 55.80 | 3.9445 | 2.7777 | 0.4191 |
| 250 | −30.57 | 67.95 | 4.5732 | 2.8527 | 0.4304 |
| 300 | −51.44 | 80.34 | 5.0974 | 2.8956 | 0.4369 |
| 350 | −74.39 | 92.88 | 5.5459 | 2.9224 | 0.4409 |
| 400 | −99.15 | 105.51 | 5.9374 | 2.9401 | 0.4436 |
| 450 | −125.49 | 118.21 | 6.2844 | 2.9524 | 0.4455 |
| 500 | −153.25 | 130.95 | 6.5960 | 2.9613 | 0.4468 |
| 600 | −212.49 | 156.52 | 7.1370 | 2.9730 | 0.4486 |
| 700 | −276.02 | 182.17 | 7.5959 | 2.9801 | 0.4496 |
| 800 | −343.23 | 207.88 | 7.9941 | 2.9847 | 0.4503 |
| 900 | −413.66 | 233.61 | 8.3459 | 2.9879 | 0.4508 |
| 1000 | −486.96 | 259.37 | 8.6608 | 2.9902 | 0.4512 |

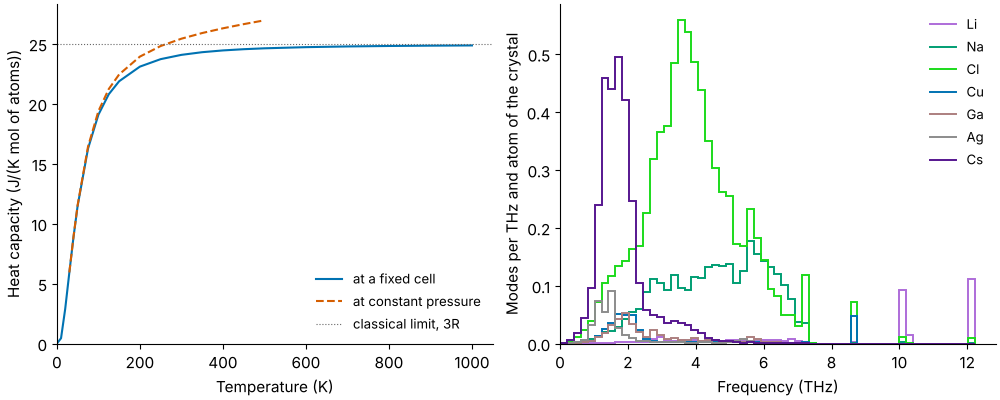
The lattice's heat capacity in S227 (left), and the density of the phonons from which it comes, divided among the elements by their shares of each mode's kinetic energy (right). The curve at constant pressure ends before the strain from warming passes 1.7% in the mean or 3% in one direction.

#### Stiffness

The cell was strained by ±0.6% in each of the six Voigt directions, with shears as engineering strains, and its atoms were relaxed each time. x, y and z are the Cartesian axes in which the conventional cell's unit vectors are a = (1.000, 0.000, 0.000), b = (−0.388, 0.922, 0.000), c = (−0.139, −0.178, 0.974). Stresses are in GPa, and positive in tension.

| Strain | xx | yy | zz | yz | xz | xy | Energy (meV/atom) | Largest shift (Å) |
| --- | --- | --- | --- | --- | --- | --- | --- | --- |
| +xx | 0.210 | 0.077 | 0.078 | −0.002 | 0.004 | 0.017 | 0.112 | 0.011 |
| −xx | −0.221 | −0.081 | −0.082 | 0.002 | −0.004 | −0.020 | 0.116 | 0.011 |
| +yy | 0.077 | 0.230 | 0.079 | −0.001 | 0.000 | 0.012 | 0.123 | 0.013 |
| −yy | −0.081 | −0.247 | −0.082 | 0.001 | 0.000 | −0.014 | 0.129 | 0.014 |
| +zz | 0.077 | 0.079 | 0.218 | 0.001 | 0.002 | −0.002 | 0.116 | 0.018 |
| −zz | −0.083 | −0.082 | −0.231 | −0.001 | −0.002 | 0.005 | 0.121 | 0.017 |
| +yz | −0.002 | −0.001 | 0.000 | 0.067 | 0.002 | 0.000 | 0.037 | 0.007 |
| −yz | 0.001 | 0.001 | −0.001 | −0.067 | −0.002 | 0.000 | 0.037 | 0.007 |
| +xz | 0.004 | −0.001 | 0.001 | 0.002 | 0.063 | 0.001 | 0.034 | 0.010 |
| −xz | −0.005 | −0.001 | −0.004 | −0.002 | −0.063 | 0.000 | 0.034 | 0.010 |
| +xy | 0.017 | 0.013 | −0.004 | 0.000 | 0.000 | 0.072 | 0.040 | 0.006 |
| −xy | −0.020 | −0.014 | 0.003 | 0.000 | 0.000 | −0.073 | 0.040 | 0.005 |

Each column of the stiffness is the difference between two such stresses over 0.012. So C₁₁ = (0.210 − (−0.221))/0.012 = 35.9 GPa. Making the matrix symmetric and giving it the relaxed structure's symmetry changes no entry by more than 0.1 GPa.

| C (GPa) | xx | yy | zz | yz | xz | xy |
| --- | --- | --- | --- | --- | --- | --- |
| xx | 35.9 | 13.1 | 13.3 | −0.3 | 0.7 | 3.0 |
| yy | 13.1 | 39.8 | 13.4 | −0.2 | 0.0 | 2.2 |
| zz | 13.3 | 13.4 | 37.4 | 0.1 | 0.4 | −0.6 |
| yz | −0.3 | −0.2 | 0.1 | 11.1 | 0.4 | −0.1 |
| xz | 0.7 | 0.0 | 0.4 | 0.4 | 10.4 | 0.0 |
| xy | 3.0 | 2.2 | −0.6 | −0.1 | 0.0 | 12.1 |

Its least eigenvalue is 10.2 GPa, so it resists every strain. Its inverse is the compliance S, and one over the sum of S's upper left nine entries is the static bulk modulus under even pressure, 21.2 GPa.

#### Grüneisen parameters

The force constants were calculated again in each of the twelve strained cells. A mode with eigenvector e and angular frequency ω then has γᵢ = −⟨e|∂D/∂εᵢ|e⟩/(2ω²) = −∂ln ω/∂εᵢ, where D is the dynamical matrix, and its volume parameter is the mean of γ along x, y and z. The optical modes at Γ are these. Modes within 0.005 THz share their mean. No separate long-range electric term is added to the phonons, so the splitting of longitudinal from transverse optical modes is missing at Γ and rough near it.

| Mode | THz | Mostly | γ xx | γ yy | γ zz | γ volume |
| --- | --- | --- | --- | --- | --- | --- |
| 4 | 1.01 | Cs 44% | 1.36 | 0.31 | 2.95 | 1.54 |
| 5 | 1.09 | Cs 65% | 2.54 | 1.61 | 4.53 | 2.89 |
| 6 | 1.22 | Cs 52% | 2.04 | 1.56 | 1.89 | 1.83 |
| 7 | 1.26 | Cs 62% | 2.36 | 1.53 | 3.04 | 2.31 |
| 8 | 1.32 | Cs 51% | 1.70 | 2.01 | 1.08 | 1.60 |
| 9 | 1.35 | Cs 50% | 1.62 | 1.52 | 1.13 | 1.42 |
| 10 | 1.37 | Cs 66% | 3.08 | 2.45 | 2.37 | 2.63 |
| 11 | 1.39 | Cs 82% | 2.11 | 1.79 | 2.76 | 2.22 |
| 12 | 1.40 | Cs 80% | 1.35 | 1.93 | 2.98 | 2.08 |
| 13 | 1.48 | Cs 67% | 3.02 | 1.38 | 1.44 | 1.95 |
| 14 | 1.51 | Cs 55% | 1.44 | 2.33 | 1.82 | 1.86 |
| 15 | 1.53 | Cs 30% | 0.97 | 0.61 | 1.70 | 1.09 |
| 16 | 1.60 | Cs 66% | 2.51 | 1.50 | 1.14 | 1.72 |
| 17 | 1.62 | Cs 65% | 1.34 | 2.95 | 0.98 | 1.76 |
| 18 | 1.63 | Cs 70% | 2.23 | 2.50 | 0.68 | 1.80 |
| 19 | 1.67 | Cs 72% | 1.20 | 1.81 | 1.03 | 1.35 |
| 20 | 1.70 | Cs 58% | 1.76 | 1.85 | 1.38 | 1.66 |
| 21 | 1.75 | Cs 64% | 1.47 | 1.35 | 0.66 | 1.16 |
| 22 | 1.77 | Cs 79% | 1.74 | 1.20 | 3.18 | 2.04 |
| 23 | 1.79 | Cs 45% | 1.78 | 0.96 | 2.42 | 1.72 |
| 24 | 1.86 | Cs 61% | 1.34 | 2.06 | 1.60 | 1.66 |
| 25 | 1.88 | Cs 72% | 1.64 | 2.26 | 1.15 | 1.69 |
| 26 | 1.90 | Cs 57% | 1.36 | 2.23 | 1.30 | 1.63 |
| 27 | 1.92 | Cs 69% | 1.71 | 1.69 | 1.50 | 1.64 |
| 28 | 1.94 | Cs 75% | 2.23 | 1.27 | 2.10 | 1.86 |
| 29 | 1.97 | Cs 53% | 1.60 | 1.30 | 1.44 | 1.45 |
| 30 | 2.00 | Cs 49% | 2.47 | 1.17 | 3.03 | 2.22 |
| 31 | 2.04 | Cs 30% | 2.34 | 2.65 | 1.12 | 2.03 |
| 32 | 2.08 | Cs 61% | 1.50 | 1.10 | 1.15 | 1.25 |
| 33 | 2.15 | Cs 53% | 1.24 | 1.55 | 1.32 | 1.37 |
| 34 | 2.18 | Cs 51% | 1.45 | 1.14 | 2.14 | 1.58 |
| 35 | 2.26 | Cs 51% | 1.56 | 1.15 | 1.49 | 1.40 |
| 36 | 2.34 | Cl 63% | 1.99 | 1.22 | 2.98 | 2.06 |
| 37 | 2.37 | Cl 54% | 1.56 | 1.79 | 0.81 | 1.39 |
| 38 | 2.44 | Cl 54% | 2.16 | 2.26 | 2.55 | 2.32 |
| 39 | 2.52 | Cl 47% | 0.96 | 0.75 | 1.50 | 1.07 |
| 40 | 2.64 | Cl 53% | 1.34 | 1.17 | 1.97 | 1.49 |
| 41 | 2.69 | Cl 63% | 1.95 | 1.93 | 2.31 | 2.06 |
| 42 | 2.73 | Cl 58% | 2.04 | 1.27 | 2.20 | 1.84 |
| 43 | 2.78 | Cl 67% | 1.88 | 2.42 | 1.26 | 1.85 |
| 44 | 2.81 | Cl 65% | 2.64 | 1.32 | 2.51 | 2.16 |
| 45 | 2.84 | Cl 61% | 1.08 | 1.52 | 1.00 | 1.20 |
| 46 | 2.86 | Cl 55% | 1.86 | 2.12 | 1.83 | 1.94 |
| 47 | 2.91 | Cl 62% | 1.37 | 1.71 | 1.61 | 1.57 |
| 48 | 2.94 | Cl 67% | 1.77 | 1.95 | 1.73 | 1.81 |
| 49 | 3.02 | Cl 61% | 2.04 | 1.86 | 1.96 | 1.95 |
| 50 | 3.03 | Cl 59% | 1.67 | 1.79 | 1.60 | 1.68 |
| 51 | 3.05 | Cl 61% | 1.45 | 1.88 | 1.16 | 1.50 |
| 52 | 3.15 | Cl 75% | 1.74 | 2.25 | 1.25 | 1.74 |
| 53 | 3.20 | Cl 71% | 2.03 | 2.02 | 1.74 | 1.93 |
| 54 | 3.23 | Cl 72% | 2.04 | 1.97 | 1.39 | 1.80 |
| 55 | 3.27 | Cl 81% | 2.33 | 2.41 | 1.43 | 2.06 |
| 56 | 3.31 | Cl 81% | 2.01 | 1.82 | 1.18 | 1.67 |
| 57 | 3.33 | Cl 79% | 1.90 | 2.06 | 1.32 | 1.76 |
| 58 | 3.37 | Cl 60% | 1.43 | 1.44 | 1.52 | 1.46 |
| 59 | 3.40 | Cl 79% | 1.93 | 1.49 | 1.63 | 1.69 |
| 60 | 3.46 | Cl 69% | 1.82 | 2.05 | 1.11 | 1.66 |
| 61 | 3.47 | Cl 74% | 1.82 | 1.64 | 1.71 | 1.72 |
| 62 | 3.54 | Cl 80% | 1.95 | 2.23 | 1.41 | 1.86 |
| 63 | 3.59 | Cl 85% | 2.03 | 2.47 | 1.89 | 2.13 |
| 64 | 3.63 | Cl 81% | 1.89 | 1.95 | 1.65 | 1.83 |
| 65 | 3.64 | Cl 79% | 1.69 | 1.89 | 2.12 | 1.90 |
| 66 | 3.67 | Cl 81% | 1.79 | 2.33 | 1.55 | 1.89 |
| 67 | 3.72 | Cl 79% | 2.06 | 1.42 | 1.33 | 1.60 |
| 68 | 3.74 | Cl 71% | 1.97 | 1.85 | 1.99 | 1.94 |
| 69 | 3.78 | Cl 81% | 2.12 | 1.28 | 1.85 | 1.75 |
| 70 | 3.82 | Cl 88% | 2.15 | 2.47 | 1.05 | 1.89 |
| 71 | 3.83 | Cl 82% | 2.15 | 2.47 | 1.05 | 1.89 |
| 72 | 3.87 | Cl 78% | 2.70 | 2.03 | 1.03 | 1.92 |
| 73 | 3.90 | Cl 79% | 1.99 | 2.79 | 1.14 | 1.97 |
| 74 | 3.93 | Cl 80% | 1.83 | 1.77 | 1.59 | 1.73 |
| 75 | 3.98 | Cl 71% | 2.25 | 1.62 | 1.30 | 1.73 |
| 76 | 4.02 | Cl 76% | 1.90 | 1.63 | 1.79 | 1.77 |
| 77 | 4.07 | Cl 72% | 1.79 | 2.10 | 1.10 | 1.66 |
| 78 | 4.12 | Cl 79% | 2.46 | 2.49 | 1.09 | 2.01 |
| 79 | 4.18 | Cl 80% | 1.78 | 2.13 | 1.21 | 1.70 |
| 80 | 4.22 | Cl 83% | 2.28 | 1.73 | 1.23 | 1.75 |
| 81 | 4.24 | Cl 77% | 2.10 | 2.27 | 0.72 | 1.70 |
| 82 | 4.29 | Cl 66% | 1.43 | 1.26 | 2.06 | 1.58 |
| 83 | 4.37 | Cl 78% | 1.62 | 1.79 | 1.64 | 1.68 |
| 84 | 4.39 | Cl 63% | 1.52 | 1.04 | 2.73 | 1.76 |
| 85 | 4.43 | Cl 63% | 1.61 | 1.81 | 1.87 | 1.76 |
| 86 | 4.51 | Cl 55% | 1.42 | 1.28 | 3.02 | 1.91 |
| 87 | 4.53 | Cl 70% | 1.81 | 1.18 | 2.72 | 1.90 |
| 88 | 4.56 | Cl 63% | 1.83 | 2.09 | 1.90 | 1.94 |
| 89 | 4.66 | Cl 59% | 1.91 | 2.37 | 1.43 | 1.90 |
| 90 | 4.73 | Cl 55% | 1.60 | 2.22 | 1.71 | 1.84 |
| 91 | 4.84 | Cl 69% | 1.24 | 1.03 | 2.46 | 1.58 |
| 92 | 4.90 | Cl 58% | 1.56 | 1.73 | 2.05 | 1.78 |
| 93 | 4.95 | Cl 71% | 1.46 | 1.82 | 1.49 | 1.59 |
| 94 | 5.00 | Cl 68% | 1.53 | 1.78 | 1.58 | 1.63 |
| 95 | 5.05 | Cl 60% | 1.38 | 0.69 | 2.70 | 1.59 |
| 96 | 5.10 | Cl 72% | 1.07 | 0.95 | 2.05 | 1.36 |
| 97 | 5.16 | Cl 52% | 1.19 | 1.20 | 1.37 | 1.25 |
| 98 | 5.31 | Cl 60% | 1.42 | 0.66 | 2.25 | 1.44 |
| 99 | 5.41 | Cl 52% | 1.43 | 1.65 | 1.86 | 1.65 |
| 100 | 5.46 | Cl 64% | 1.17 | 0.97 | 1.92 | 1.35 |
| 101 | 5.50 | Cl 48% | 1.63 | 0.95 | 2.07 | 1.55 |
| 102 | 5.55 | Na 52% | 1.88 | 2.07 | 1.69 | 1.88 |
| 103 | 5.66 | Cl 54% | 1.28 | 1.65 | 1.43 | 1.45 |
| 104 | 5.70 | Cl 59% | 1.31 | 0.89 | 2.21 | 1.47 |
| 105 | 5.77 | Cl 50% | 1.30 | 1.38 | 1.61 | 1.43 |
| 106 | 5.80 | Na 50% | 1.37 | 2.65 | 0.43 | 1.48 |
| 107 | 5.92 | Cl 50% | 1.51 | 2.06 | 1.50 | 1.69 |
| 108 | 5.95 | Cl 50% | 1.51 | 2.41 | 1.17 | 1.70 |
| 109 | 6.00 | Cl 56% | 1.08 | 1.40 | 1.18 | 1.22 |
| 110 | 6.20 | Na 61% | 0.84 | 0.81 | 1.62 | 1.09 |
| 111 | 6.24 | Cl 48% | 1.00 | 1.02 | 1.60 | 1.20 |
| 112 | 6.30 | Na 56% | 1.07 | 1.58 | 1.14 | 1.26 |
| 113 | 6.37 | Na 63% | 1.45 | 1.15 | 1.62 | 1.41 |
| 114 | 6.46 | Na 64% | 1.18 | 0.93 | 1.74 | 1.28 |
| 115 | 6.59 | Na 72% | 1.39 | 2.16 | 0.65 | 1.40 |
| 116 | 6.70 | Na 67% | 1.36 | 2.06 | 0.76 | 1.39 |
| 117 | 7.22 | Cl 91% | 0.44 | 0.55 | 0.85 | 0.61 |
| 118 | 8.57 | Cl 57% | 0.29 | 0.64 | 0.35 | 0.42 |
| 119 | 10.07 | Li 88% | 0.25 | 0.42 | 1.40 | 0.69 |
| 120 | 12.06 | Li 92% | −0.10 | 0.36 | 1.28 | 0.51 |

Over the whole mesh, with the branches numbered by frequency at each wave vector:

| Branch | Range (THz) | Mean γ | Its standard deviation | Heat capacity at 300 K (k) | Mostly |
| --- | --- | --- | --- | --- | --- |
| 1 | 0.15 to 0.99 | 1.49 | 0.85 | 0.999 | Cs 50% |
| 2 | 0.18 to 1.04 | 1.87 | 0.56 | 0.999 | Cs 55% |
| 3 | 0.30 to 1.09 | 1.71 | 0.53 | 0.998 | Cs 46% |
| 4 | 0.91 to 1.19 | 1.77 | 0.41 | 0.998 | Cs 56% |
| 5 | 1.07 to 1.21 | 1.81 | 0.45 | 0.997 | Cs 57% |
| 6 | 1.10 to 1.25 | 1.92 | 0.33 | 0.997 | Cs 63% |
| 7 | 1.19 to 1.29 | 2.00 | 0.26 | 0.997 | Cs 66% |
| 8 | 1.24 to 1.33 | 2.06 | 0.26 | 0.996 | Cs 66% |
| 9 | 1.27 to 1.37 | 2.08 | 0.22 | 0.996 | Cs 68% |
| 10 | 1.31 to 1.40 | 2.03 | 0.24 | 0.996 | Cs 68% |
| 11 | 1.34 to 1.43 | 2.06 | 0.20 | 0.996 | Cs 67% |
| 12 | 1.38 to 1.46 | 2.08 | 0.20 | 0.996 | Cs 65% |
| 13 | 1.40 to 1.52 | 1.98 | 0.20 | 0.995 | Cs 62% |
| 14 | 1.43 to 1.54 | 1.96 | 0.23 | 0.995 | Cs 59% |
| 15 | 1.46 to 1.57 | 1.90 | 0.21 | 0.995 | Cs 57% |
| 16 | 1.51 to 1.60 | 1.78 | 0.23 | 0.995 | Cs 58% |
| 17 | 1.55 to 1.62 | 1.72 | 0.21 | 0.995 | Cs 60% |
| 18 | 1.58 to 1.67 | 1.69 | 0.18 | 0.994 | Cs 62% |
| 19 | 1.60 to 1.70 | 1.61 | 0.17 | 0.994 | Cs 62% |
| 20 | 1.65 to 1.73 | 1.64 | 0.17 | 0.994 | Cs 64% |
| 21 | 1.67 to 1.77 | 1.58 | 0.17 | 0.994 | Cs 63% |
| 22 | 1.69 to 1.80 | 1.56 | 0.17 | 0.993 | Cs 64% |
| 23 | 1.71 to 1.81 | 1.61 | 0.17 | 0.993 | Cs 65% |
| 24 | 1.74 to 1.87 | 1.67 | 0.17 | 0.993 | Cs 64% |
| 25 | 1.77 to 1.89 | 1.69 | 0.17 | 0.993 | Cs 60% |
| 26 | 1.83 to 1.93 | 1.65 | 0.15 | 0.992 | Cs 62% |
| 27 | 1.86 to 1.96 | 1.59 | 0.14 | 0.992 | Cs 59% |
| 28 | 1.91 to 2.00 | 1.58 | 0.17 | 0.992 | Cs 60% |
| 29 | 1.94 to 2.02 | 1.50 | 0.19 | 0.992 | Cs 56% |
| 30 | 1.97 to 2.05 | 1.52 | 0.21 | 0.991 | Cs 51% |
| 31 | 2.03 to 2.09 | 1.49 | 0.18 | 0.991 | Cs 48% |
| 32 | 2.05 to 2.15 | 1.50 | 0.16 | 0.991 | Cs 46% |
| 33 | 2.10 to 2.19 | 1.49 | 0.17 | 0.990 | Cs 42% |
| 34 | 2.15 to 2.22 | 1.64 | 0.21 | 0.990 | Cs 42% |
| 35 | 2.20 to 2.29 | 1.62 | 0.19 | 0.989 | Cs 39% |
| 36 | 2.27 to 2.37 | 1.78 | 0.22 | 0.989 | Cl 42% |
| 37 | 2.30 to 2.43 | 1.64 | 0.23 | 0.988 | Cl 48% |
| 38 | 2.36 to 2.51 | 1.59 | 0.17 | 0.987 | Cl 48% |
| 39 | 2.42 to 2.55 | 1.54 | 0.22 | 0.987 | Cl 54% |
| 40 | 2.47 to 2.64 | 1.68 | 0.22 | 0.986 | Cl 57% |
| 41 | 2.56 to 2.68 | 1.96 | 0.24 | 0.985 | Cl 61% |
| 42 | 2.62 to 2.75 | 1.92 | 0.18 | 0.985 | Cl 62% |
| 43 | 2.72 to 2.80 | 1.89 | 0.21 | 0.984 | Cl 60% |
| 44 | 2.76 to 2.83 | 1.90 | 0.19 | 0.983 | Cl 62% |
| 45 | 2.79 to 2.87 | 1.88 | 0.22 | 0.983 | Cl 63% |
| 46 | 2.83 to 2.90 | 1.85 | 0.20 | 0.983 | Cl 63% |
| 47 | 2.87 to 2.96 | 1.86 | 0.21 | 0.982 | Cl 67% |
| 48 | 2.92 to 3.01 | 1.95 | 0.18 | 0.981 | Cl 67% |
| 49 | 2.96 to 3.05 | 1.90 | 0.18 | 0.981 | Cl 68% |
| 50 | 3.00 to 3.09 | 1.83 | 0.15 | 0.980 | Cl 68% |
| 51 | 3.06 to 3.14 | 1.85 | 0.14 | 0.980 | Cl 70% |
| 52 | 3.12 to 3.20 | 1.81 | 0.12 | 0.979 | Cl 73% |
| 53 | 3.16 to 3.25 | 1.73 | 0.14 | 0.978 | Cl 72% |
| 54 | 3.21 to 3.29 | 1.73 | 0.18 | 0.978 | Cl 74% |
| 55 | 3.25 to 3.32 | 1.67 | 0.16 | 0.977 | Cl 73% |
| 56 | 3.29 to 3.36 | 1.67 | 0.18 | 0.977 | Cl 72% |
| 57 | 3.31 to 3.39 | 1.69 | 0.15 | 0.976 | Cl 73% |
| 58 | 3.36 to 3.43 | 1.68 | 0.14 | 0.976 | Cl 73% |
| 59 | 3.40 to 3.47 | 1.69 | 0.14 | 0.975 | Cl 74% |
| 60 | 3.44 to 3.50 | 1.74 | 0.12 | 0.975 | Cl 75% |
| 61 | 3.47 to 3.54 | 1.74 | 0.12 | 0.974 | Cl 76% |
| 62 | 3.51 to 3.59 | 1.79 | 0.14 | 0.974 | Cl 78% |
| 63 | 3.54 to 3.63 | 1.82 | 0.13 | 0.973 | Cl 80% |
| 64 | 3.57 to 3.66 | 1.79 | 0.10 | 0.972 | Cl 81% |
| 65 | 3.61 to 3.69 | 1.79 | 0.10 | 0.972 | Cl 80% |
| 66 | 3.66 to 3.72 | 1.82 | 0.10 | 0.972 | Cl 81% |
| 67 | 3.69 to 3.76 | 1.81 | 0.12 | 0.971 | Cl 79% |
| 68 | 3.72 to 3.79 | 1.84 | 0.14 | 0.970 | Cl 79% |
| 69 | 3.77 to 3.83 | 1.84 | 0.14 | 0.970 | Cl 80% |
| 70 | 3.80 to 3.87 | 1.82 | 0.13 | 0.969 | Cl 78% |
| 71 | 3.83 to 3.91 | 1.81 | 0.14 | 0.969 | Cl 77% |
| 72 | 3.87 to 3.94 | 1.84 | 0.13 | 0.968 | Cl 77% |
| 73 | 3.90 to 3.98 | 1.80 | 0.13 | 0.968 | Cl 75% |
| 74 | 3.93 to 4.04 | 1.79 | 0.13 | 0.967 | Cl 74% |
| 75 | 3.98 to 4.08 | 1.78 | 0.10 | 0.966 | Cl 74% |
| 76 | 4.03 to 4.12 | 1.77 | 0.09 | 0.966 | Cl 75% |
| 77 | 4.06 to 4.15 | 1.75 | 0.10 | 0.965 | Cl 77% |
| 78 | 4.11 to 4.19 | 1.75 | 0.10 | 0.964 | Cl 76% |
| 79 | 4.14 to 4.23 | 1.71 | 0.10 | 0.963 | Cl 75% |
| 80 | 4.19 to 4.28 | 1.67 | 0.10 | 0.963 | Cl 74% |
| 81 | 4.23 to 4.32 | 1.66 | 0.08 | 0.962 | Cl 72% |
| 82 | 4.28 to 4.37 | 1.64 | 0.10 | 0.961 | Cl 71% |
| 83 | 4.33 to 4.43 | 1.67 | 0.11 | 0.960 | Cl 71% |
| 84 | 4.37 to 4.47 | 1.72 | 0.09 | 0.959 | Cl 69% |
| 85 | 4.41 to 4.53 | 1.78 | 0.10 | 0.958 | Cl 65% |
| 86 | 4.47 to 4.59 | 1.80 | 0.13 | 0.957 | Cl 66% |
| 87 | 4.53 to 4.62 | 1.78 | 0.15 | 0.957 | Cl 65% |
| 88 | 4.55 to 4.69 | 1.74 | 0.10 | 0.955 | Cl 67% |
| 89 | 4.65 to 4.75 | 1.73 | 0.10 | 0.954 | Cl 65% |
| 90 | 4.68 to 4.79 | 1.67 | 0.13 | 0.953 | Cl 65% |
| 91 | 4.74 to 4.89 | 1.72 | 0.10 | 0.952 | Cl 62% |
| 92 | 4.81 to 4.93 | 1.73 | 0.10 | 0.951 | Cl 62% |
| 93 | 4.88 to 5.03 | 1.72 | 0.10 | 0.950 | Cl 62% |
| 94 | 4.94 to 5.09 | 1.67 | 0.11 | 0.949 | Cl 66% |
| 95 | 4.98 to 5.15 | 1.57 | 0.13 | 0.948 | Cl 60% |
| 96 | 5.05 to 5.22 | 1.50 | 0.15 | 0.946 | Cl 62% |
| 97 | 5.11 to 5.27 | 1.50 | 0.11 | 0.944 | Cl 57% |
| 98 | 5.23 to 5.40 | 1.60 | 0.08 | 0.942 | Cl 56% |
| 99 | 5.30 to 5.48 | 1.55 | 0.08 | 0.940 | Cl 52% |
| 100 | 5.39 to 5.53 | 1.53 | 0.12 | 0.939 | Cl 55% |
| 101 | 5.47 to 5.57 | 1.56 | 0.13 | 0.937 | Cl 54% |
| 102 | 5.52 to 5.64 | 1.53 | 0.13 | 0.936 | Cl 55% |
| 103 | 5.56 to 5.71 | 1.42 | 0.14 | 0.935 | Cl 53% |
| 104 | 5.64 to 5.77 | 1.39 | 0.09 | 0.934 | Cl 51% |
| 105 | 5.70 to 5.81 | 1.42 | 0.10 | 0.932 | Cl 53% |
| 106 | 5.76 to 5.90 | 1.41 | 0.11 | 0.931 | Cl 55% |
| 107 | 5.82 to 5.97 | 1.54 | 0.11 | 0.929 | Na 50% |
| 108 | 5.94 to 6.02 | 1.62 | 0.13 | 0.927 | Na 51% |
| 109 | 6.00 to 6.10 | 1.49 | 0.07 | 0.925 | Cl 49% |
| 110 | 6.11 to 6.25 | 1.16 | 0.12 | 0.923 | Na 57% |
| 111 | 6.19 to 6.37 | 1.38 | 0.13 | 0.920 | Na 54% |
| 112 | 6.29 to 6.48 | 1.32 | 0.09 | 0.917 | Na 54% |
| 113 | 6.38 to 6.55 | 1.29 | 0.06 | 0.915 | Na 60% |
| 114 | 6.46 to 6.83 | 1.26 | 0.08 | 0.910 | Na 65% |
| 115 | 6.58 to 7.06 | 1.12 | 0.16 | 0.906 | Na 51% |
| 116 | 6.69 to 7.24 | 1.11 | 0.22 | 0.901 | Na 50% |
| 117 | 7.20 to 7.36 | 0.78 | 0.19 | 0.895 | Cl 78% |
| 118 | 8.57 to 8.62 | 0.44 | 0.01 | 0.857 | Cl 58% |
| 119 | 10.07 to 10.24 | 0.68 | 0.01 | 0.807 | Li 87% |
| 120 | 12.05 to 12.23 | 0.52 | 0.01 | 0.739 | Li 91% |

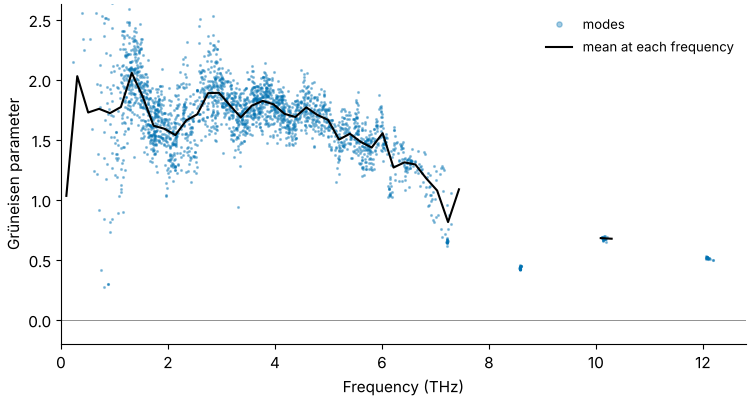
The volume Grüneisen parameters of 2,500 modes of S227 picked at random from the mesh, of which 8 lie outside the plot. A positive one softens as the crystal swells. Modes with a negative one hold 0.0% of the heat capacity at 300 K.

#### Expansion to first order

Warming at a fixed cell builds up a thermal pressure, positive in compression, whose slope with temperature is Σ c·γᵢ/V over the modes, where c is a mode's heat capacity. Letting the cell yield turns that into α = S·Σ c·γ/V. At 300 K, Cv = 2.8956 k per atom and V = 27.805 Å³ per atom, so Cv/V = 1.4378 MPa/K.

| Direction | γ, weighted by heat capacity | Thermal pressure's slope (MPa/K) | α (10⁻⁶/K) |
| --- | --- | --- | --- |
| xx | 1.669 | 2.400 | 41.05 |
| yy | 1.669 | 2.400 | 34.70 |
| zz | 1.653 | 2.377 | 36.52 |
| yz | 0.023 | 0.033 | 4.37 |
| xz | −0.002 | −0.003 | −4.61 |
| xy | 0.093 | 0.133 | −3.67 |

The first three add up to a volume coefficient of 112.3×10⁻⁶/K, and the shears are engineering strains. The tensor's principal values are 33.2, 36.2, 42.8×10⁻⁶/K. Zero-point motion alone swells the static cell by 0.95% in volume. The heat capacity at constant pressure adds T·V·α·C·α, which is 0.1621 k per atom at 300 K.

| T (K) | γ = αBV/Cv | α along a (10⁻⁶/K) | along b | along c | α volume | Volume over the static one (%) | Cp (J/(K mol of atoms)) |
| --- | --- | --- | --- | --- | --- | --- | --- |
| 30 | 1.766 | 11.36 | 10.04 | 9.51 | 29.52 | 0.976 | 5.933 |
| 40 | 1.752 | 16.91 | 15.03 | 13.78 | 43.88 | 1.013 | 8.902 |
| 50 | 1.740 | 21.68 | 19.30 | 17.57 | 56.42 | 1.063 | 11.546 |
| 75 | 1.713 | 29.81 | 26.57 | 24.58 | 78.59 | 1.235 | 16.421 |
| 100 | 1.694 | 34.23 | 30.55 | 28.80 | 91.24 | 1.448 | 19.380 |
| 125 | 1.681 | 36.73 | 32.84 | 31.37 | 98.65 | 1.686 | 21.226 |
| 150 | 1.672 | 38.23 | 34.24 | 33.00 | 103.25 | 1.939 | 22.445 |
| 200 | 1.661 | 39.83 | 35.77 | 34.84 | 108.30 | 2.470 | 23.931 |
| 250 | 1.656 | 40.62 | 36.53 | 35.78 | 110.83 | 3.018 | 24.813 |
| 300 | 1.652 | 41.05 | 36.97 | 36.33 | 112.27 | 3.576 | 25.423 |
| 350 | 1.650 | 41.32 | 37.23 | 36.66 | 113.15 | 4.140 | 25.895 |
| 400 | 1.649 | 41.49 | 37.41 | 36.89 | 113.74 | 4.707 | 26.289 |
| 450 | 1.647 | 41.61 | 37.53 | 37.05 | 114.14 | 5.277 | 26.637 |
| 500 | 1.647 | 41.70 | 37.62 | 37.16 | 114.43 | 5.848 | 26.955 |

Under 30 K the mesh is too coarse for the few modes that count. By 600 K the strain from warming has passed 1.7% in the mean or 3% in one direction, and a theory of first order gives no value.

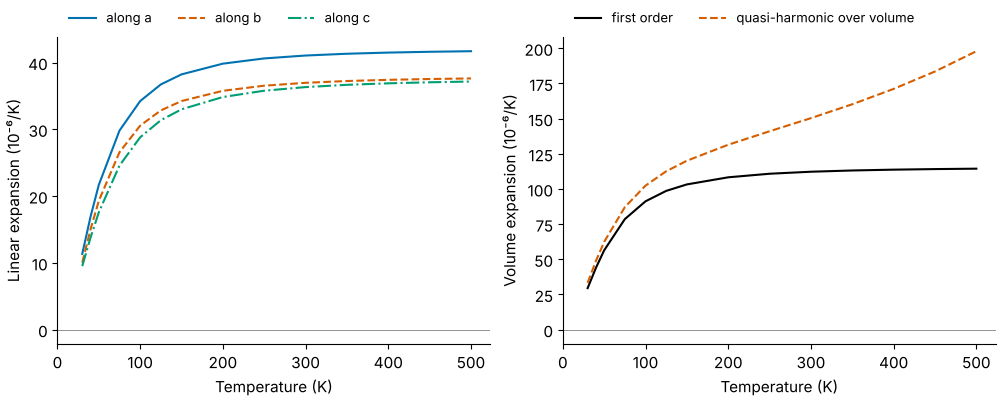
The coefficients of thermal expansion of S227, along the conventional cell's axes to first order (left) and of its volume (right). The first-order curves end before the strain from warming passes 1.7% in the mean or 3% in one direction. The quasi-harmonic curve ends where its least free energy leaves the volumes in the fit, or at 1,000 K.

#### The quasi-harmonic approximation over volume

At each of these volumes the cell's shape and the atoms were relaxed in the static potential, and the phonons were calculated again. Energies are in meV per atom, the static one being measured from the static minimum.

| Change (%) | Volume (Å³/atom) | Static energy | Static pressure (GPa) | Lowest mode (THz) | Mean (THz) | Phonons' free energy at 0 K | 300 K | 600 K | 900 K | In the fit |
| --- | --- | --- | --- | --- | --- | --- | --- | --- | --- | --- |
| −3.5 | 26.832 | 2.43 | 0.830 | 0.16 | 3.861 | 23.95 | −46.87 | −203.58 | −400.35 | yes |
| −2.0 | 27.249 | 0.77 | 0.452 | 0.16 | 3.771 | 23.39 | −48.82 | −207.39 | −406.04 | yes |
| −1.0 | 27.527 | 0.19 | 0.219 | 0.16 | 3.713 | 23.03 | −50.13 | −209.94 | −409.86 | yes |
| 0.0 | 27.805 | 0.00 | 0.000 | 0.16 | 3.656 | 22.68 | −51.44 | −212.49 | −413.66 | yes |
| 1.0 | 28.083 | 0.18 | −0.205 | 0.15 | 3.601 | 22.34 | −52.75 | −215.06 | −417.50 | yes |
| 2.0 | 28.361 | 0.70 | −0.396 | 0.15 | 3.547 | 22.00 | −54.09 | −217.69 | −421.43 | yes |
| 3.5 | 28.778 | 2.08 | −0.659 | 0.15 | 3.468 | 21.52 | −56.10 | −221.63 | −427.32 | yes |
| 5.0 | 29.195 | 4.11 | −0.894 | 0.15 | 3.393 | 21.05 | −58.15 | −225.67 | −433.36 | yes |
| 7.0 | 29.751 | 7.59 | −1.172 | 0.14 | 3.301 | 20.48 | −60.72 | −230.71 | −440.90 | yes |
| 9.5 | 30.446 | 13.28 | −1.436 | 0.06 | 3.202 | 19.86 | −64.00 | −237.21 | −450.62 | yes |

The static energy is fitted by a third-order Birch–Murnaghan curve, which gives the calculated pressures within 0.02 GPa, and the phonons' free energy by a parabola, which misses it at 300 K by at most 0.079 meV per atom. Their sum F is least at the equilibrium volume. There B = V·∂²F/∂V², α = (∂s/∂V)/B with s the entropy, and Cp = Cv + T·V·B·α².

| T (K) | Volume (Å³/atom) | B (GPa) | α volume (10⁻⁶/K) | The same to first order | Cp (J/(K mol of atoms)) |
| --- | --- | --- | --- | --- | --- |
| 0 | 28.0696 | 20.5 | 0.0 | 0.0 | 0.000 |
| 50 | 28.1067 | 20.1 | 62.4 | 56.4 | 11.785 |
| 75 | 28.1600 | 19.8 | 87.1 | 78.6 | 16.675 |
| 100 | 28.2268 | 19.4 | 102.4 | 91.2 | 19.633 |
| 125 | 28.3037 | 19.0 | 112.6 | 98.7 | 21.484 |
| 150 | 28.3859 | 18.6 | 120.1 | 103.2 | 22.721 |
| 200 | 28.5657 | 17.8 | 131.5 | 108.3 | 24.279 |
| 250 | 28.7609 | 17.0 | 141.0 | 110.8 | 25.284 |
| 300 | 28.9706 | 16.1 | 150.4 | 112.3 | 26.072 |
| 350 | 29.1965 | 15.3 | 160.2 | 113.2 | 26.786 |
| 400 | 29.4395 | 14.4 | 171.1 | 113.7 | 27.498 |
| 450 | 29.7016 | 13.5 | 183.5 | 114.1 | 28.258 |
| 500 | 29.9854 | 12.5 | 197.9 | 114.4 | 29.108 |

By 600 K the least free energy has left the volumes in the fit, and no value is given.

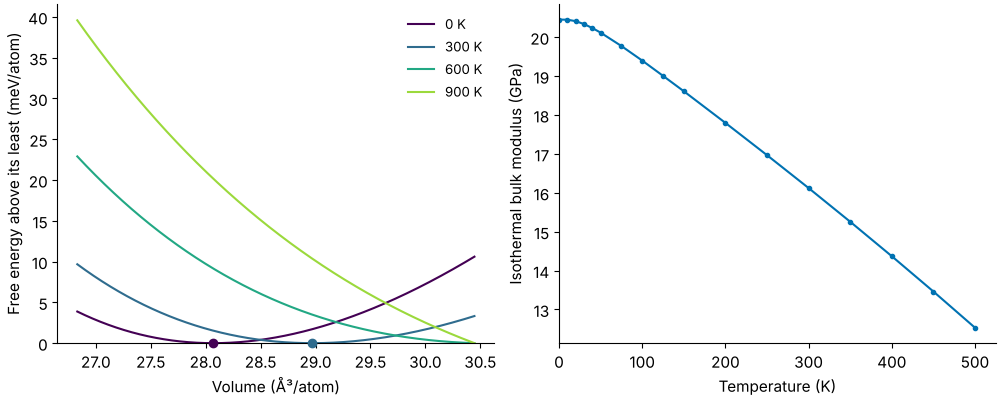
The fitted quasi-harmonic free energy of S227 against volume, each curve measured from its own lowest value, with a dot on each minimum that lies inside the range (left). The bulk modulus is the curvature at the minimum (right).

#### Error bars

The first-order calculation was repeated with a supercell of 600 atoms, a mesh of 6×6×4 and strains of ±1.0%. Its lowest mode is 0.22 THz. At 300 K the two runs give the following.

| Run | α along a (10⁻⁶/K) | along b | along c | α volume | γ = αBV/Cv | Static B (GPa) | Cp (J/(K mol of atoms)) | Entropy (J/(K mol of atoms)) |
| --- | --- | --- | --- | --- | --- | --- | --- | --- |
| Main | 41.05 | 36.97 | 36.33 | 112.27 | 1.65 | 21.16 | 25.42 | 42.38 |
| Repeated | 40.73 | 36.01 | 37.41 | 112.58 | 1.66 | 21.17 | 25.43 | 42.39 |

The fit over volume was repeated without an outer volume.

| Fit | B (GPa) | α volume (10⁻⁶/K) |
| --- | --- | --- |
| All volumes | 16.12 | 150.36 |
| Without the smallest | 16.22 | 149.55 |
| Without the largest | 15.56 | 156.78 |

| Value | Source | Arithmetic | Change |
| --- | --- | --- | --- |
| Volume expansion, first order (10⁻⁶/K) | supercell, mesh and strain | 112.58 − 112.27 | 0.31 |
| Volume expansion, first order (10⁻⁶/K) | the two theories | 150.36 − 112.27 | 38.09 |
| Volume expansion, quasi-harmonic over volume (10⁻⁶/K) | the two theories | 112.27 − 150.36 | −38.09 |
| Volume expansion, quasi-harmonic over volume (10⁻⁶/K) | the fit's range | 156.78 − 150.36 | 6.42 |
| Grüneisen parameter, αBV/Cv | supercell, mesh and strain | 1.66 − 1.65 | 0.01 |
| Grüneisen parameter, αBV/Cv | the two theories | 38.09 × 0.0147, which is BV/Cv in 10⁶ K | 0.56 |
| Cp (J/(K mol of atoms)) | supercell, mesh and strain | 25.43 − 25.42 | 0.01 |
| Cp (J/(K mol of atoms)) | the expansion's bar | 2 × 38.09/112.27 × 1.35, which is Cp − Cv | 0.92 |
| Vibrational entropy (J/(K mol of atoms)) | supercell, mesh and strain | 42.39 − 42.38 | 0.01 |
| Static bulk modulus (GPa) | supercell, mesh and strain | 21.17 − 21.16 | 0.01 |
| Bulk modulus, quasi-harmonic over volume (GPa) | the fit's range | 15.56 − 16.12 | −0.56 |

A value's bar is the root of the sum of the squares of its changes, and at least one in the last place that is printed.

### The polymorph's values

| At 300 K | Value | Error bar | The bar covers |
| --- | --- | --- | --- |
| Volume expansion, first order (10⁻⁶/K) | 112.3 | ±38.1 | supercell, mesh and strain; the two theories |
| Volume expansion, quasi-harmonic over volume (10⁻⁶/K) | 150.4 | ±38.6 | the two theories; the fit's range |
| Grüneisen parameter, αBV/Cv | 1.65 | ±0.56 | supercell, mesh and strain; the two theories |
| Cp (J/(K mol of atoms)) | 25.42 | ±0.92 | supercell, mesh and strain; the expansion's bar |
| Vibrational entropy (J/(K mol of atoms)) | 42.38 | ±0.01 | supercell, mesh and strain |
| Static bulk modulus (GPa) | 21.2 | ±0.1 | supercell, mesh and strain |
| Bulk modulus, quasi-harmonic over volume (GPa) | 16.1 | ±0.6 | the fit's range |
| Cp (J/(g K)) | 0.461 | ±0.017 | supercell, mesh and strain; the expansion's bar |
| Debye temperature of the hot limit, from the mean square frequency (K) | 256 | not calculated | nothing |

The linear expansion of S227 at 300 K, to first order and in 10⁻⁶/K, is:

| Run | Along a | Along b | Along c | Least principal value | Middle | Greatest |
| --- | --- | --- | --- | --- | --- | --- |
| Main | 41.1 | 37.0 | 36.3 | 33.2 | 36.2 | 42.8 |
| Repeated with other settings | 40.7 | 36.0 | 37.4 | 33.1 | 37.0 | 42.5 |

As a test, six supercells were drawn from the harmonic phonons' own distribution of displacements, with zero-point motion. This is the rms force that the harmonic constants miss in them, as a share of the whole, at the first of 100, 300 and 600 K where it passes 40%. The test's supercell is smaller than the phonons', and has harmonic constants of its own. A large share need not shift an element's mean frequency much.

| T (K) | All atoms of S227 | Li | Na | Cl | Cu | Ga | Ag | Cs |
| --- | --- | --- | --- | --- | --- | --- | --- | --- |
| 300 | 46% | 54% | 41% | 45% | 55% | 54% | 72% | 34% |

No bar covers anharmonicity beyond the quasi-harmonic level or the functional's error. In S227 46% of the rms force at 300 K isn't harmonic, so its values at that temperature and above are rough. No separate long-range electric term is added to the phonons, so the splitting of longitudinal from transverse optical modes is missing at Γ and rough near it. Values above room temperature assume that the phase survives.

## Thermal conductivity of the lattice of polymorph S227

The phonons here are calculated in the learned interatomic potential that was used for the structure search.

Phonons carry heat in two ways. Each mode travels as a particle until it is scattered, which gives κ = Σ c·v·v·τ/V from its heat capacity c, group velocity v and lifetime τ. Where branches lie closer together than their widths, heat also passes between them like a wave. That second part, the coherence, comes from the terms of the Green–Kubo formula that join two different branches at one wave vector, each weighted by a Lorentzian of their difference in frequency with the sum of their widths. It is negligible in simple crystals, but its share grows with temperature, and it can dominate in large or soft cells. Both need the modes' widths, and so the cubic part of the energy.

### Polymorph S227

The structure (40 atoms in the primitive cell) is at rest in the potential, and its harmonic constants come from a supercell of 1400 atoms.

#### How anharmonic it is

Six supercells were drawn at each temperature from the harmonic phonons' own distribution of displacements, with zero-point motion and without modes under 0.3 THz. The measure is the rms of the force that the harmonic constants miss, over the rms of the whole force. The test's supercell is smaller than the phonons', and has harmonic constants of its own. Perturbation theory is taken here to be rough where that passes 0.4.

| T (K) | All atoms | Li | Na | Cl | Cu | Ga | Ag | Cs |
| --- | --- | --- | --- | --- | --- | --- | --- | --- |
| 100 | 0.266 | 0.368 | 0.300 | 0.251 | 0.244 | 0.239 | 0.385 | 0.205 |
| 300 | 0.458 | 0.542 | 0.406 | 0.451 | 0.547 | 0.544 | 0.722 | 0.344 |
| 600 | 0.594 | 0.823 | 0.573 | 0.586 | 0.524 | 0.735 | 0.692 | 0.506 |

#### Third-order force constants

Each atom of the primitive cell was moved by ±0.03 Å along each axis, together with each atom within 6.42 Å of it, in a supercell of 120 atoms. That took 55,296 supercells. From the force F on a third atom, Φ = −[F(+,+) − F(+,−) − F(−,+) + F(−,−)]/(4h²), where h is the step. The constants were kept for the 29,914 ordered sets of three atoms, the first in the primitive cell, that all lie within that range of one another. They should not depend on the order of the three, and averaging over the orders changed them by 2.07%. They should also sum to zero over any one atom, since moving the whole crystal costs nothing. The cut-off breaks that rule slightly, and restoring it changed them by 1.30%.

#### Widths

A mode decays into two others, or merges with one, at a rate given by the golden rule, and its width is that rate over 2π. The sum runs over a mesh of 100 wave vectors, of which 51 are distinct, with tetrahedra for the conservation of energy. Natural isotopes add a width that doesn't depend on temperature. Widths here are full widths in THz, and a lifetime is τ = 1/(2π × width). These are the optical modes at Γ. The rule fails for a mode that is wider than its frequency, and overstates the isotopes' width in a flat branch. No separate long-range electric term is added to the phonons, so the splitting of longitudinal from transverse optical modes is missing at Γ and rough near it.

| Mode | THz | Width at 100 K | 300 K | 600 K | From isotopes | Lifetime at 300 K (ps) |
| --- | --- | --- | --- | --- | --- | --- |
| 4 | 1.01 | 0.0274 | 0.0941 | 0.1909 | 0.0001 | 1.69 |
| 5 | 1.09 | 0.0302 | 0.1037 | 0.2104 | 0.0000 | 1.53 |
| 6 | 1.22 | 0.0380 | 0.1305 | 0.2645 | 0.0001 | 1.22 |
| 7 | 1.26 | 0.0448 | 0.1543 | 0.3129 | 0.0001 | 1.03 |
| 8 | 1.32 | 0.0310 | 0.1075 | 0.2182 | 0.0001 | 1.48 |
| 9 | 1.35 | 0.0214 | 0.0735 | 0.1491 | 0.0001 | 2.16 |
| 10 | 1.37 | 0.0529 | 0.1824 | 0.3701 | 0.0002 | 0.872 |
| 11 | 1.39 | 0.0280 | 0.0957 | 0.1939 | 0.0000 | 1.66 |
| 12 | 1.40 | 0.0214 | 0.0742 | 0.1505 | 0.0000 | 2.14 |
| 13 | 1.48 | 0.0319 | 0.1106 | 0.2245 | 0.0001 | 1.44 |
| 14 | 1.51 | 0.0272 | 0.0937 | 0.1902 | 0.0001 | 1.70 |
| 15 | 1.53 | 0.0254 | 0.0901 | 0.1833 | 0.0003 | 1.76 |
| 16 | 1.60 | 0.0300 | 0.1031 | 0.2092 | 0.0001 | 1.54 |
| 17 | 1.62 | 0.0230 | 0.0803 | 0.1631 | 0.0001 | 1.98 |
| 18 | 1.63 | 0.0187 | 0.0661 | 0.1345 | 0.0002 | 2.40 |
| 19 | 1.67 | 0.0185 | 0.0639 | 0.1297 | 0.0001 | 2.49 |
| 20 | 1.70 | 0.0316 | 0.1101 | 0.2236 | 0.0003 | 1.44 |
| 21 | 1.75 | 0.0179 | 0.0621 | 0.1261 | 0.0001 | 2.56 |
| 22 | 1.77 | 0.0299 | 0.1023 | 0.2074 | 0.0001 | 1.55 |
| 23 | 1.79 | 0.0290 | 0.1030 | 0.2097 | 0.0002 | 1.54 |
| 24 | 1.86 | 0.0306 | 0.1049 | 0.2127 | 0.0003 | 1.51 |
| 25 | 1.88 | 0.0268 | 0.0919 | 0.1864 | 0.0001 | 1.73 |
| 26 | 1.90 | 0.0318 | 0.1096 | 0.2225 | 0.0003 | 1.45 |
| 27 | 1.92 | 0.0244 | 0.0881 | 0.1812 | 0.0002 | 1.80 |
| 28 | 1.94 | 0.0232 | 0.0823 | 0.1685 | 0.0001 | 1.93 |
| 29 | 1.97 | 0.0324 | 0.1109 | 0.2248 | 0.0004 | 1.43 |
| 30 | 2.00 | 0.0502 | 0.1709 | 0.3462 | 0.0004 | 0.929 |
| 31 | 2.04 | 0.0692 | 0.2372 | 0.4810 | 0.0005 | 0.670 |
| 32 | 2.08 | 0.0230 | 0.0778 | 0.1575 | 0.0002 | 2.04 |
| 33 | 2.15 | 0.0261 | 0.0877 | 0.1774 | 0.0009 | 1.80 |
| 34 | 2.18 | 0.0340 | 0.1166 | 0.2366 | 0.0007 | 1.36 |
| 35 | 2.26 | 0.0441 | 0.1464 | 0.2959 | 0.0005 | 1.08 |
| 36 | 2.34 | 0.0997 | 0.3311 | 0.6694 | 0.0016 | 0.478 |
| 37 | 2.37 | 0.0509 | 0.1694 | 0.3425 | 0.0006 | 0.936 |
| 38 | 2.44 | 0.0824 | 0.2781 | 0.5631 | 0.0011 | 0.570 |
| 39 | 2.52 | 0.0588 | 0.1988 | 0.4027 | 0.0025 | 0.791 |
| 40 | 2.64 | 0.0707 | 0.2304 | 0.4648 | 0.0009 | 0.688 |
| 41 | 2.69 | 0.0646 | 0.2094 | 0.4223 | 0.0026 | 0.751 |
| 42 | 2.73 | 0.0968 | 0.3139 | 0.6332 | 0.0009 | 0.506 |
| 43 | 2.78 | 0.0977 | 0.3186 | 0.6429 | 0.0015 | 0.497 |
| 44 | 2.81 | 0.0824 | 0.2666 | 0.5374 | 0.0036 | 0.589 |
| 45 | 2.84 | 0.0556 | 0.1801 | 0.3631 | 0.0026 | 0.871 |
| 46 | 2.86 | 0.1280 | 0.4104 | 0.8270 | 0.0018 | 0.386 |
| 47 | 2.91 | 0.0683 | 0.2195 | 0.4422 | 0.0016 | 0.720 |
| 48 | 2.94 | 0.0770 | 0.2474 | 0.4985 | 0.0012 | 0.640 |
| 49 | 3.02 | 0.0811 | 0.2601 | 0.5240 | 0.0039 | 0.603 |
| 50 | 3.03 | 0.0697 | 0.2222 | 0.4475 | 0.0014 | 0.712 |
| 51 | 3.05 | 0.0777 | 0.2513 | 0.5068 | 0.0021 | 0.628 |
| 52 | 3.15 | 0.0824 | 0.2581 | 0.5188 | 0.0043 | 0.606 |
| 53 | 3.20 | 0.0833 | 0.2657 | 0.5351 | 0.0066 | 0.584 |
| 54 | 3.23 | 0.0786 | 0.2483 | 0.4996 | 0.0010 | 0.638 |
| 55 | 3.27 | 0.0816 | 0.2525 | 0.5069 | 0.0012 | 0.627 |
| 56 | 3.31 | 0.0669 | 0.2103 | 0.4230 | 0.0058 | 0.737 |
| 57 | 3.33 | 0.0682 | 0.2177 | 0.4386 | 0.0041 | 0.717 |
| 58 | 3.37 | 0.0897 | 0.2812 | 0.5656 | 0.0009 | 0.564 |
| 59 | 3.40 | 0.0740 | 0.2360 | 0.4755 | 0.0079 | 0.653 |
| 60 | 3.46 | 0.0937 | 0.2988 | 0.6020 | 0.0013 | 0.530 |
| 61 | 3.47 | 0.0694 | 0.2166 | 0.4353 | 0.0072 | 0.711 |
| 62 | 3.54 | 0.0893 | 0.2805 | 0.5642 | 0.0056 | 0.556 |
| 63 | 3.59 | 0.1163 | 0.3620 | 0.7273 | 0.0073 | 0.431 |
| 64 | 3.63 | 0.1502 | 0.4688 | 0.9424 | 0.0079 | 0.334 |
| 65 | 3.64 | 0.1074 | 0.3398 | 0.6838 | 0.0045 | 0.462 |
| 66 | 3.67 | 0.1021 | 0.3200 | 0.6435 | 0.0039 | 0.491 |
| 67 | 3.72 | 0.0863 | 0.2655 | 0.5328 | 0.0100 | 0.578 |
| 68 | 3.74 | 0.1032 | 0.3195 | 0.6417 | 0.0032 | 0.493 |
| 69 | 3.78 | 0.0756 | 0.2333 | 0.4683 | 0.0029 | 0.674 |
| 70 | 3.82 | 0.0870 | 0.2653 | 0.5319 | 0.0088 | 0.581 |
| 71 | 3.83 | 0.0715 | 0.2156 | 0.4319 | 0.0130 | 0.696 |
| 72 | 3.87 | 0.0692 | 0.2111 | 0.4234 | 0.0096 | 0.721 |
| 73 | 3.90 | 0.1082 | 0.3364 | 0.6767 | 0.0085 | 0.462 |
| 74 | 3.93 | 0.0932 | 0.2854 | 0.5726 | 0.0092 | 0.540 |
| 75 | 3.98 | 0.1075 | 0.3322 | 0.6672 | 0.0050 | 0.472 |
| 76 | 4.02 | 0.1478 | 0.4644 | 0.9345 | 0.0057 | 0.339 |
| 77 | 4.07 | 0.0937 | 0.2817 | 0.5639 | 0.0063 | 0.553 |
| 78 | 4.12 | 0.0977 | 0.2856 | 0.5699 | 0.0160 | 0.528 |
| 79 | 4.18 | 0.1387 | 0.4137 | 0.8276 | 0.0085 | 0.377 |
| 80 | 4.22 | 0.1155 | 0.3435 | 0.6872 | 0.0101 | 0.450 |
| 81 | 4.24 | 0.1459 | 0.4334 | 0.8666 | 0.0118 | 0.357 |
| 82 | 4.29 | 0.1035 | 0.3054 | 0.6103 | 0.0038 | 0.515 |
| 83 | 4.37 | 0.1490 | 0.4444 | 0.8900 | 0.0124 | 0.348 |
| 84 | 4.39 | 0.1544 | 0.4625 | 0.9256 | 0.0015 | 0.343 |
| 85 | 4.43 | 0.1123 | 0.3506 | 0.7065 | 0.0028 | 0.450 |
| 86 | 4.51 | 0.1481 | 0.4424 | 0.8854 | 0.0030 | 0.357 |
| 87 | 4.53 | 0.1659 | 0.4979 | 0.9974 | 0.0062 | 0.316 |
| 88 | 4.56 | 0.1160 | 0.3409 | 0.6810 | 0.0047 | 0.460 |
| 89 | 4.66 | 0.1097 | 0.3260 | 0.6519 | 0.0023 | 0.485 |
| 90 | 4.73 | 0.1082 | 0.3181 | 0.6354 | 0.0037 | 0.495 |
| 91 | 4.84 | 0.1175 | 0.3405 | 0.6796 | 0.0045 | 0.461 |
| 92 | 4.90 | 0.1336 | 0.3840 | 0.7652 | 0.0068 | 0.407 |
| 93 | 4.95 | 0.1244 | 0.3581 | 0.7137 | 0.0039 | 0.440 |
| 94 | 5.00 | 0.1500 | 0.4394 | 0.8781 | 0.0090 | 0.355 |
| 95 | 5.05 | 0.1331 | 0.3772 | 0.7505 | 0.0033 | 0.418 |
| 96 | 5.10 | 0.2268 | 0.6566 | 1.3103 | 0.0042 | 0.241 |
| 97 | 5.16 | 0.1975 | 0.5610 | 1.1166 | 0.0031 | 0.282 |
| 98 | 5.31 | 0.3052 | 0.8692 | 1.7305 | 0.0056 | 0.182 |
| 99 | 5.41 | 0.1343 | 0.3891 | 0.7761 | 0.0088 | 0.400 |
| 100 | 5.46 | 0.1921 | 0.5844 | 1.1721 | 0.0065 | 0.269 |
| 101 | 5.50 | 0.2022 | 0.5783 | 1.1520 | 0.0098 | 0.271 |
| 102 | 5.55 | 0.1661 | 0.4715 | 0.9386 | 0.0081 | 0.332 |
| 103 | 5.66 | 0.1792 | 0.4959 | 0.9844 | 0.0054 | 0.318 |
| 104 | 5.70 | 0.1747 | 0.4978 | 0.9921 | 0.0040 | 0.317 |
| 105 | 5.77 | 0.1533 | 0.4228 | 0.8386 | 0.0076 | 0.370 |
| 106 | 5.80 | 0.1157 | 0.3228 | 0.6411 | 0.0161 | 0.470 |
| 107 | 5.92 | 0.1626 | 0.4499 | 0.8930 | 0.0048 | 0.350 |
| 108 | 5.95 | 0.1338 | 0.3707 | 0.7358 | 0.0017 | 0.427 |
| 109 | 6.00 | 0.3126 | 0.8522 | 1.6889 | 0.0068 | 0.185 |
| 110 | 6.20 | 0.1194 | 0.3238 | 0.6410 | 0.0018 | 0.489 |
| 111 | 6.24 | 0.1702 | 0.4669 | 0.9265 | 0.0049 | 0.337 |
| 112 | 6.30 | 0.1379 | 0.3772 | 0.7480 | 0.0033 | 0.418 |
| 113 | 6.37 | 0.1453 | 0.3980 | 0.7898 | 0.0026 | 0.397 |
| 114 | 6.46 | 0.1215 | 0.3258 | 0.6440 | 0.0016 | 0.486 |
| 115 | 6.59 | 0.1444 | 0.3989 | 0.7921 | 0.0008 | 0.398 |
| 116 | 6.70 | 0.1408 | 0.3798 | 0.7517 | 0.0022 | 0.417 |
| 117 | 7.22 | 0.3446 | 0.8993 | 1.7719 | 0.4756 | 0.116 |
| 118 | 8.57 | 0.1822 | 0.4378 | 0.8538 | 0.0000 | 0.364 |
| 119 | 10.07 | 0.2994 | 0.7509 | 1.4755 | 0.0000 | 0.212 |
| 120 | 12.06 | 0.1254 | 0.2882 | 0.5566 | the rule fails | none |

Over the whole mesh at 300 K, with the branches numbered by frequency and the means weighted by heat capacity:

| Branch | Mean THz | Heat capacity (kJ/(m³ K)) | Mean speed (km/s) | Mean width (THz) | Particle conductivity (mW/(m K)) |
| --- | --- | --- | --- | --- | --- |
| 1 | 0.75 | 12.3 | 1.215 | 0.0344 | 52.6 |
| 2 | 0.81 | 12.3 | 1.221 | 0.0440 | 56.1 |
| 3 | 0.98 | 12.3 | 0.787 | 0.0718 | 31.8 |
| 4 | 1.07 | 12.4 | 0.562 | 0.0739 | 4.2 |
| 5 | 1.14 | 12.4 | 0.366 | 0.0919 | 1.4 |
| 6 | 1.19 | 12.4 | 0.337 | 0.0848 | 1.3 |
| 7 | 1.24 | 12.4 | 0.285 | 0.0883 | 0.8 |
| 8 | 1.29 | 12.4 | 0.268 | 0.0962 | 0.8 |
| 9 | 1.32 | 12.4 | 0.294 | 0.0867 | 1.1 |
| 10 | 1.36 | 12.4 | 0.250 | 0.0965 | 0.6 |
| 11 | 1.39 | 12.4 | 0.224 | 0.1052 | 0.4 |
| 12 | 1.42 | 12.4 | 0.218 | 0.1046 | 0.4 |
| 13 | 1.46 | 12.4 | 0.249 | 0.0994 | 0.5 |
| 14 | 1.49 | 12.4 | 0.246 | 0.0990 | 0.6 |
| 15 | 1.52 | 12.4 | 0.234 | 0.0982 | 0.5 |
| 16 | 1.56 | 12.3 | 0.215 | 0.0937 | 0.4 |
| 17 | 1.59 | 12.3 | 0.190 | 0.0900 | 0.4 |
| 18 | 1.62 | 12.3 | 0.195 | 0.0958 | 0.3 |
| 19 | 1.66 | 12.3 | 0.191 | 0.0915 | 0.3 |
| 20 | 1.69 | 12.3 | 0.218 | 0.0901 | 0.4 |
| 21 | 1.72 | 12.3 | 0.215 | 0.0882 | 0.4 |
| 22 | 1.75 | 12.3 | 0.234 | 0.0869 | 0.5 |
| 23 | 1.78 | 12.3 | 0.221 | 0.0877 | 0.4 |
| 24 | 1.81 | 12.3 | 0.267 | 0.0941 | 0.6 |
| 25 | 1.85 | 12.3 | 0.235 | 0.0983 | 0.5 |
| 26 | 1.88 | 12.3 | 0.205 | 0.0991 | 0.4 |
| 27 | 1.91 | 12.3 | 0.229 | 0.1043 | 0.4 |
| 28 | 1.95 | 12.3 | 0.209 | 0.1011 | 0.3 |
| 29 | 1.98 | 12.3 | 0.208 | 0.1067 | 0.3 |
| 30 | 2.02 | 12.3 | 0.186 | 0.1244 | 0.2 |
| 31 | 2.06 | 12.3 | 0.186 | 0.1234 | 0.2 |
| 32 | 2.10 | 12.3 | 0.206 | 0.1348 | 0.2 |
| 33 | 2.14 | 12.3 | 0.194 | 0.1512 | 0.2 |
| 34 | 2.19 | 12.3 | 0.195 | 0.1717 | 0.2 |
| 35 | 2.24 | 12.3 | 0.207 | 0.1692 | 0.2 |
| 36 | 2.31 | 12.3 | 0.271 | 0.2193 | 0.3 |
| 37 | 2.37 | 12.3 | 0.275 | 0.2087 | 0.3 |
| 38 | 2.43 | 12.3 | 0.380 | 0.1988 | 0.6 |
| 39 | 2.50 | 12.2 | 0.199 | 0.2185 | 0.2 |
| 40 | 2.56 | 12.2 | 0.289 | 0.2501 | 0.3 |
| 41 | 2.62 | 12.2 | 0.270 | 0.2600 | 0.2 |
| 42 | 2.70 | 12.2 | 0.291 | 0.2762 | 0.3 |
| 43 | 2.76 | 12.2 | 0.182 | 0.2891 | 0.1 |
| 44 | 2.80 | 12.2 | 0.185 | 0.2732 | 0.1 |
| 45 | 2.83 | 12.2 | 0.214 | 0.2933 | 0.1 |
| 46 | 2.87 | 12.2 | 0.204 | 0.2892 | 0.1 |
| 47 | 2.92 | 12.2 | 0.208 | 0.3167 | 0.1 |
| 48 | 2.96 | 12.2 | 0.228 | 0.3454 | 0.1 |
| 49 | 3.01 | 12.2 | 0.221 | 0.3520 | 0.1 |
| 50 | 3.05 | 12.2 | 0.250 | 0.3162 | 0.2 |
| 51 | 3.10 | 12.2 | 0.200 | 0.3323 | 0.1 |
| 52 | 3.16 | 12.2 | 0.215 | 0.2727 | 0.1 |
| 53 | 3.20 | 12.1 | 0.253 | 0.2728 | 0.2 |
| 54 | 3.25 | 12.1 | 0.188 | 0.2584 | 0.1 |
| 55 | 3.29 | 12.1 | 0.203 | 0.2599 | 0.1 |
| 56 | 3.32 | 12.1 | 0.216 | 0.2561 | 0.2 |
| 57 | 3.35 | 12.1 | 0.228 | 0.2436 | 0.2 |
| 58 | 3.40 | 12.1 | 0.254 | 0.2484 | 0.2 |
| 59 | 3.43 | 12.1 | 0.186 | 0.2535 | 0.1 |
| 60 | 3.47 | 12.1 | 0.194 | 0.2689 | 0.1 |
| 61 | 3.51 | 12.1 | 0.259 | 0.2623 | 0.2 |
| 62 | 3.55 | 12.1 | 0.222 | 0.2745 | 0.2 |
| 63 | 3.58 | 12.1 | 0.193 | 0.2743 | 0.1 |
| 64 | 3.62 | 12.1 | 0.195 | 0.2628 | 0.1 |
| 65 | 3.65 | 12.1 | 0.195 | 0.2669 | 0.1 |
| 66 | 3.69 | 12.1 | 0.190 | 0.2690 | 0.1 |
| 67 | 3.72 | 12.1 | 0.171 | 0.2793 | 0.1 |
| 68 | 3.76 | 12.0 | 0.161 | 0.2845 | 0.1 |
| 69 | 3.80 | 12.0 | 0.183 | 0.2925 | 0.1 |
| 70 | 3.83 | 12.0 | 0.206 | 0.2820 | 0.1 |
| 71 | 3.87 | 12.0 | 0.190 | 0.2935 | 0.1 |
| 72 | 3.91 | 12.0 | 0.181 | 0.3009 | 0.1 |
| 73 | 3.94 | 12.0 | 0.191 | 0.3228 | 0.1 |
| 74 | 3.98 | 12.0 | 0.244 | 0.3358 | 0.1 |
| 75 | 4.03 | 12.0 | 0.222 | 0.3512 | 0.1 |
| 76 | 4.06 | 12.0 | 0.230 | 0.3754 | 0.1 |
| 77 | 4.11 | 12.0 | 0.221 | 0.3437 | 0.1 |
| 78 | 4.15 | 12.0 | 0.204 | 0.3597 | 0.1 |
| 79 | 4.19 | 12.0 | 0.227 | 0.3706 | 0.1 |
| 80 | 4.23 | 12.0 | 0.254 | 0.3612 | 0.1 |
| 81 | 4.28 | 11.9 | 0.226 | 0.3657 | 0.1 |
| 82 | 4.32 | 11.9 | 0.228 | 0.3614 | 0.1 |
| 83 | 4.37 | 11.9 | 0.201 | 0.3810 | 0.1 |
| 84 | 4.42 | 11.9 | 0.250 | 0.4110 | 0.1 |
| 85 | 4.47 | 11.9 | 0.254 | 0.4305 | 0.1 |
| 86 | 4.53 | 11.9 | 0.280 | 0.4527 | 0.1 |
| 87 | 4.58 | 11.9 | 0.244 | 0.4380 | 0.1 |
| 88 | 4.63 | 11.9 | 0.269 | 0.4309 | 0.1 |
| 89 | 4.69 | 11.8 | 0.243 | 0.4019 | 0.1 |
| 90 | 4.74 | 11.8 | 0.269 | 0.4083 | 0.1 |
| 91 | 4.81 | 11.8 | 0.287 | 0.4188 | 0.1 |
| 92 | 4.87 | 11.8 | 0.289 | 0.4588 | 0.1 |
| 93 | 4.93 | 11.8 | 0.285 | 0.4368 | 0.2 |
| 94 | 4.99 | 11.8 | 0.276 | 0.4652 | 0.1 |
| 95 | 5.04 | 11.8 | 0.307 | 0.4660 | 0.2 |
| 96 | 5.12 | 11.7 | 0.349 | 0.6005 | 0.2 |
| 97 | 5.19 | 11.7 | 0.342 | 0.5698 | 0.2 |
| 98 | 5.30 | 11.7 | 0.307 | 0.5529 | 0.1 |
| 99 | 5.39 | 11.7 | 0.337 | 0.4667 | 0.2 |
| 100 | 5.47 | 11.7 | 0.296 | 0.4557 | 0.2 |
| 101 | 5.52 | 11.6 | 0.217 | 0.4620 | 0.1 |
| 102 | 5.57 | 11.6 | 0.247 | 0.4527 | 0.1 |
| 103 | 5.64 | 11.6 | 0.276 | 0.4848 | 0.1 |
| 104 | 5.70 | 11.6 | 0.230 | 0.4584 | 0.1 |
| 105 | 5.75 | 11.6 | 0.229 | 0.4165 | 0.1 |
| 106 | 5.81 | 11.6 | 0.323 | 0.4588 | 0.2 |
| 107 | 5.90 | 11.5 | 0.294 | 0.4535 | 0.1 |
| 108 | 5.99 | 11.5 | 0.207 | 0.3948 | 0.1 |
| 109 | 6.05 | 11.5 | 0.184 | 0.5606 | 0.0 |
| 110 | 6.16 | 11.5 | 0.245 | 0.3831 | 0.1 |
| 111 | 6.26 | 11.4 | 0.334 | 0.4507 | 0.2 |
| 112 | 6.39 | 11.4 | 0.350 | 0.4962 | 0.2 |
| 113 | 6.50 | 11.4 | 0.326 | 0.4636 | 0.2 |
| 114 | 6.68 | 11.3 | 0.585 | 0.4517 | 0.6 |
| 115 | 6.82 | 11.3 | 0.801 | 0.6069 | 0.8 |
| 116 | 7.02 | 11.2 | 1.092 | 0.5087 | 2.6 |
| 117 | 7.24 | 11.1 | 0.245 | 1.1120 | 0.1 |
| 118 | 8.58 | 10.6 | 0.071 | 1.2923 | 0.0 |
| 119 | 10.15 | 10.0 | 0.261 | 2.2831 | 0.0 |
| 120 | 12.09 | 9.2 | 0.261 | the rule fails | 0.0 |

The heat capacity comes to 1.44 MJ/(m³ K), and the last column to 0.176 W/(m K). The mean mode moves at 0.28 km/s and has a width of 0.33 THz, against a mean spacing between branches of 12.23/120 = 0.10 THz. Weighted by the particle conductivity, the median speed is 1.66 km/s, the median lifetime 6.1 ps and the median mean free path 13 nm.

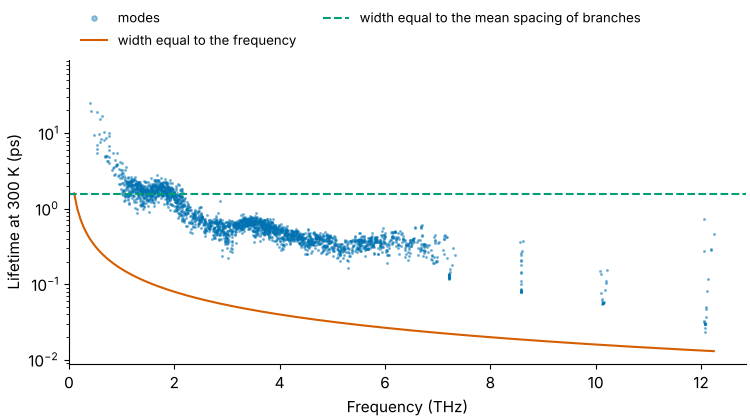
The lifetimes at 300 K of 2,500 modes of S227, picked at random from the mesh's distinct wave vectors. Modes below the dashed line overlap their neighbours, as do some above it where branches crowd. Below the solid line a mode would hardly oscillate, and none of those drawn lies there. The short lifetimes in flat branches from 12.1 THz up are probably artefacts of the rule for isotopes, which fails there.

#### The conductivity

Conductivities are in W/(m K). x, y and z are the Cartesian axes in which the conventional cell's unit vectors are a = (1.000, 0.000, 0.000), b = (−0.388, 0.922, 0.000), c = (−0.139, −0.178, 0.974).

| T (K) | xx | yy | zz | yz | xz | xy | Mean as particles | Mean between branches | Mean in total | Width ÷ frequency, capped at 100%, mean by heat capacity |
| --- | --- | --- | --- | --- | --- | --- | --- | --- | --- | --- |
| 50 | 1.706 | 1.783 | 1.568 | 0.010 | 0.111 | 0.068 | 1.597 | 0.088 | 1.685 | 1.0% |
| 100 | 0.808 | 0.859 | 0.699 | −0.003 | 0.042 | 0.052 | 0.585 | 0.203 | 0.788 | 2.5% |
| 150 | 0.632 | 0.680 | 0.529 | −0.005 | 0.029 | 0.051 | 0.365 | 0.248 | 0.613 | 3.8% |
| 200 | 0.551 | 0.597 | 0.457 | −0.006 | 0.023 | 0.049 | 0.268 | 0.268 | 0.535 | 5.1% |
| 300 | 0.467 | 0.510 | 0.391 | −0.006 | 0.018 | 0.046 | 0.176 | 0.280 | 0.456 | 7.8% |
| 400 | 0.420 | 0.459 | 0.359 | −0.006 | 0.015 | 0.044 | 0.131 | 0.282 | 0.413 | 10.4% |
| 500 | 0.388 | 0.425 | 0.340 | −0.006 | 0.013 | 0.041 | 0.105 | 0.280 | 0.384 | 13.0% |
| 600 | 0.364 | 0.399 | 0.326 | −0.005 | 0.012 | 0.039 | 0.087 | 0.276 | 0.363 | 15.6% |
| 750 | 0.337 | 0.369 | 0.311 | −0.005 | 0.011 | 0.037 | 0.070 | 0.269 | 0.339 | 19.5% |
| 900 | 0.315 | 0.346 | 0.299 | −0.005 | 0.010 | 0.035 | 0.058 | 0.262 | 0.320 | 23.5% |

At 300 K the principal values are 0.385, 0.444 and 0.539, and the terms between branches give 61% of the mean. From 300 to 600 K the mean goes as T to the power −0.33, where particles with a classical heat capacity would give −1. The value at 50 K hangs on few modes, and is the least sure.

With the heat capacity C, the mean conductivity gives the diffusivity κ/C, which sets how fast a change of temperature spreads, and the effusivity √(κC), which sets how much heat a surface takes up.

| T (K) | κ (W/(m K)) | C (MJ/(m³ K)) | Diffusivity (mm²/s) | Effusivity (W √s/(m² K)) |
| --- | --- | --- | --- | --- |
| 100 | 0.788 | 1.14 | 0.692 | 950 |
| 300 | 0.456 | 1.44 | 0.317 | 810 |
| 600 | 0.363 | 1.48 | 0.246 | 730 |

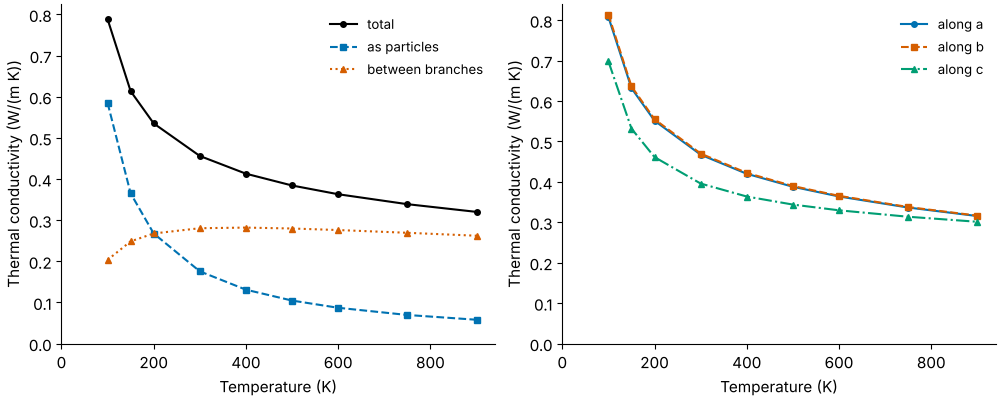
The lattice's thermal conductivity of S227, from the first run (on a mesh, with Lorentzian lines), as the mean over directions with its two parts (left), and in total along the conventional cell's axes (right).

#### Which phonons carry it

| Frequency (THz) | Particle conductivity at 300 K (mW/(m K)) |
| --- | --- |
| 0.00 to 0.61 | 64.7 |
| 0.61 to 1.22 | 82.9 |
| 1.22 to 1.84 | 9.5 |
| 1.84 to 2.45 | 4.0 |
| 2.45 to 3.06 | 2.1 |
| 3.06 to 3.67 | 2.2 |
| 3.67 to 4.29 | 1.6 |
| 4.29 to 4.90 | 1.4 |
| 4.90 to 5.51 | 1.3 |
| 5.51 to 6.12 | 1.0 |
| 6.12 to 6.73 | 1.4 |
| 6.73 to 7.35 | 3.4 |
| 7.35 to 7.96 | 0.0 |
| 7.96 to 8.57 | 0.0 |
| 8.57 to 9.18 | 0.0 |
| 9.18 to 9.80 | 0.0 |
| 9.80 to 10.41 | 0.0 |
| 10.41 to 11.02 | 0.0 |
| 11.02 to 11.63 | 0.0 |
| 11.63 to 12.24 | 0.0 |

| Mean free path up to (nm) | Share of the particle conductivity |
| --- | --- |
| 0.12 | 1.7% |
| 0.24 | 5.6% |
| 0.48 | 10.2% |
| 0.96 | 15.2% |
| 1.9 | 19.2% |
| 3.9 | 23.4% |
| 7.7 | 35.3% |
| 15 | 54.4% |
| 31 | 82.7% |
| 62 | 91.4% |

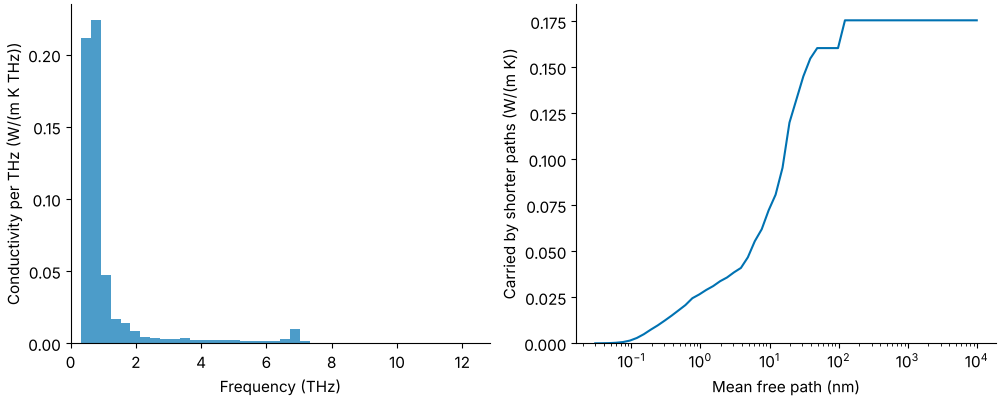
Which phonons of S227 carry the particle part of the conductivity at 300 K, by frequency (left) and accumulated over mean free path (right). Half of it comes from under 0.7 THz, and half from paths shorter than 13 nm.

Walls a distance L apart add a rate of about v/L to each mode. This is the mean conductivity with them, taking the terms between branches as unchanged, beside that of an isotopically pure crystal.

| T (K) | Large crystal | L = 10 nm | L = 30 nm | L = 100 nm | L = 1,000 nm | No isotopes |
| --- | --- | --- | --- | --- | --- | --- |
| 100 | 0.788 | 0.368 | 0.468 | 0.596 | 0.750 | 0.790 |
| 300 | 0.456 | 0.368 | 0.402 | 0.431 | 0.452 | 0.456 |
| 600 | 0.363 | 0.331 | 0.345 | 0.356 | 0.362 | 0.363 |

#### Convergence

At 300 K, as means over directions in W/(m K):

| Run | Wave vectors | Range of the constants (Å) | As particles | Between branches | Total |
| --- | --- | --- | --- | --- | --- |
| Main | 100 | 6.42 | 0.176 | 0.280 | 0.456 |
| Coarser mesh | 48 | 6.42 | 0.150 | 0.282 | 0.432 |
| Coarser mesh and shorter range | 48 | 5.27 | 0.154 | 0.282 | 0.436 |

The runs' differences give an error bar on the mean at 300 K. Where the finer mesh gives more, what a mesh misses is taken to go as its spacing.

| Source | Arithmetic | Change (W/(m K)) |
| --- | --- | --- |
| Mesh, carried on to an endless one | (0.456 − 0.432)/(∛(100/48) − 1) | 0.087 |
| Range of the constants | 0.436 − 0.432 | 0.004 |

The root of the sum of their squares is 0.087 W/(m K).

A finite mesh misses the longest sound waves, and relaxation times treat collisions that keep the crystal momentum as if they resisted the flow. Both tend to make the value too low, and leaving out four-phonon scattering and defects makes it too high.

### The polymorph's values

At 300 K the mean is 0.46 ± 0.09 W/(m K). That bar is the mean's alone, and covers the mesh and the range of the third-order constants, but those constants weren't tested against DFT for S227. It doesn't cover the harmonic supercell's size, four-phonon scattering, the shift of frequencies with temperature or defects, which may matter more.

At 300 K S227 conducts 0.467, 0.470 and 0.396 W/(m K) along its conventional axes a, b and c. Half of its particle part comes from mean free paths under 13 nm, and grains of 30 nm would bring the mean down to 0.402 W/(m K).

In S227 46% of the rms force at 300 K isn't harmonic, so its values at that temperature and above are rough. No separate long-range electric term is added to the phonons, so the splitting of longitudinal from transverse optical modes is missing at Γ and rough near it. The values are for a perfect crystal, and assume that the phase survives at each temperature.



Further known sources of error: the mesh of k-points or wave vectors.

## Inelastic neutron scattering of polymorph S227

The phonons here are calculated in the learned interatomic potential that was used for the structure search.

A neutron that creates a phonon loses that phonon's energy, so the scattering at each momentum transfer Q maps the spectrum. For one mode of angular frequency ω and eigenvector e, the strength is |Σ b·exp(−Q·U·Q/2)·(Q·e)/√m|²·(n + 1)·ħ/(2ω). Σ runs over the primitive cell's N atoms, b is the natural element's coherent scattering length in pymatgen's table, U the atom's mean square displacement, m its mass and n the mode's occupation. The dynamical matrix is taken at Q with the atoms' positions in its phases, so e already holds the phase factor through which the atoms interfere. S(Q, E) is the sum of the strengths in an energy bin, averaged over the directions of Q, and divided by N and by the bin's width. Modes under 0.1 THz are left out.

### Polymorph S227

The phonons are the learned potential's, from a supercell of 1400 atoms. In each of 40 shells of Q, 0.25 1/Å thick, 100 vectors were drawn at random. The table gives S(Q, E) in thousandths of fm² per meV and atom, averaged over ranges of Q in 1/Å. Empty rows are skipped. Below the optical modes the scattering comes from few of the vectors, and is the least sure. Warming fills the low modes, but its thermal factor also weakens every one-phonon line, so the warm spectrum can lie under the cold one at high energies.

| Energy (meV) | 20 K, Q 0 to 2 | 20 K, Q 2 to 4 | 20 K, Q 4 to 6 | 20 K, Q 6 to 8 | 20 K, Q 8 to 10 | 300 K, Q 2 to 10 |
| --- | --- | --- | --- | --- | --- | --- |
| 0.0 to 1.3 | 1.2 | 64.0 | 61.8 | 52.6 | 101.8 | 391.5 |
| 1.3 to 2.6 | 2.0 | 33.5 | 98.3 | 125.4 | 249.5 | 416.1 |
| 2.6 to 3.9 | 5.0 | 47.7 | 136.3 | 220.4 | 354.7 | 479.7 |
| 3.9 to 5.3 | 9.6 | 108.2 | 261.8 | 417.8 | 616.8 | 716.0 |
| 5.3 to 6.6 | 12.4 | 140.8 | 320.0 | 564.5 | 799.8 | 783.2 |
| 6.6 to 7.9 | 11.6 | 125.6 | 305.1 | 525.6 | 770.0 | 629.7 |
| 7.9 to 9.2 | 12.1 | 108.9 | 265.2 | 449.3 | 648.6 | 469.2 |
| 9.2 to 10.5 | 10.0 | 91.2 | 224.5 | 378.4 | 540.7 | 366.5 |
| 10.5 to 11.8 | 15.0 | 128.0 | 297.7 | 509.5 | 708.7 | 445.6 |
| 11.8 to 13.2 | 15.6 | 128.3 | 316.8 | 523.1 | 757.1 | 430.9 |
| 13.2 to 14.5 | 19.0 | 144.3 | 355.9 | 629.6 | 876.9 | 467.0 |
| 14.5 to 15.8 | 20.9 | 149.9 | 378.4 | 630.8 | 918.8 | 464.0 |
| 15.8 to 17.1 | 17.7 | 120.1 | 307.5 | 553.8 | 772.8 | 368.6 |
| 17.1 to 18.4 | 14.3 | 88.5 | 224.4 | 422.3 | 586.6 | 266.9 |
| 18.4 to 19.7 | 12.0 | 65.5 | 177.2 | 308.6 | 426.9 | 187.9 |
| 19.7 to 21.0 | 9.7 | 51.5 | 134.3 | 229.6 | 335.6 | 138.8 |
| 21.0 to 22.4 | 6.2 | 30.2 | 79.9 | 148.0 | 212.3 | 81.3 |
| 22.4 to 23.7 | 8.4 | 42.2 | 111.2 | 202.2 | 290.9 | 108.6 |
| 23.7 to 25.0 | 6.9 | 30.9 | 83.9 | 152.3 | 222.0 | 80.5 |
| 25.0 to 26.3 | 4.0 | 16.5 | 44.9 | 78.0 | 112.5 | 40.7 |
| 26.3 to 27.6 | 2.7 | 12.7 | 33.7 | 55.3 | 84.2 | 29.4 |
| 27.6 to 28.9 | 1.8 | 8.2 | 21.6 | 38.7 | 59.8 | 19.2 |
| 28.9 to 30.2 | 2.2 | 12.2 | 30.5 | 58.7 | 76.5 | 26.3 |
| 30.2 to 31.6 | 0.1 | 0.3 | 0.3 | 1.5 | 2.1 | 0.6 |
| 34.2 to 35.5 | 1.1 | 3.6 | 14.0 | 24.1 | 29.2 | 8.6 |
| 35.5 to 36.8 | 0.3 | 0.9 | 2.7 | 5.3 | 7.5 | 2.0 |
| 40.8 to 42.1 | 0.2 | 2.0 | 3.9 | 5.4 | 8.0 | 2.2 |
| 42.1 to 43.4 | 0.0 | 0.5 | 1.0 | 1.7 | 2.0 | 0.6 |
| 48.7 to 50.0 | 0.1 | 1.0 | 1.8 | 3.3 | 4.1 | 1.1 |
| 50.0 to 51.3 | 0.0 | 0.9 | 1.6 | 2.6 | 3.6 | 0.9 |

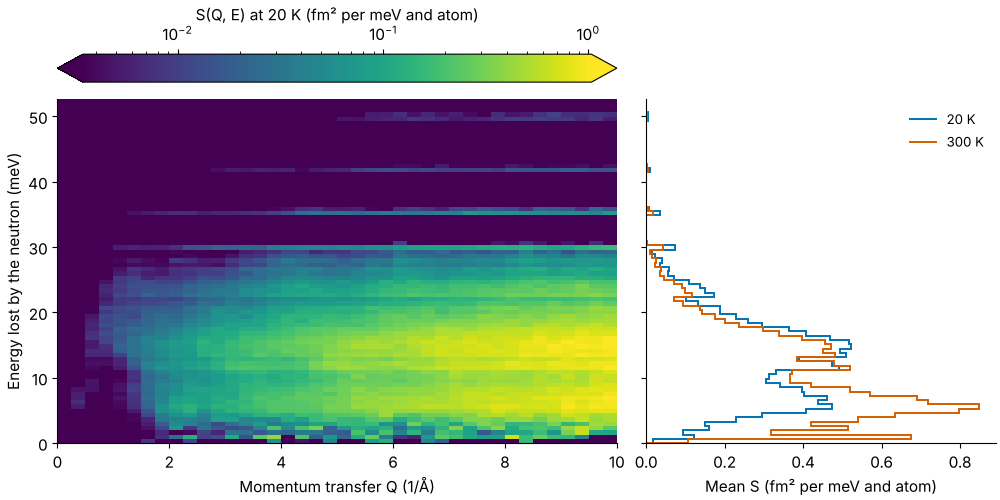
The coherent one-phonon scattering by a powder of S227 at 20 K (left, on a logarithmic scale), and its mean over Q from 2 to 10 1/Å at two temperatures (right). The speckle comes from sampling 100 vectors in each shell of Q.

These are the peaks of the mean spectrum at 20 K. A peak is a bin, 0.66 meV wide, that stands over three combined standard errors above the dip between it and any higher one. The search starts after the first bin that lies wholly above 0.1 THz, and at most the ten highest are listed.

| Energy (meV) | THz | S (fm² per meV and atom) | Standard error of S over ten batches of directions |
| --- | --- | --- | --- |
| 5.6 | 1.35 | 0.4735 | ±0.0072 |
| 11.5 | 2.78 | 0.4905 | ±0.0053 |
| 14.8 | 3.58 | 0.5230 | ±0.0080 |
| 22.7 | 5.49 | 0.1728 | ±0.0039 |
| 27.9 | 6.76 | 0.0407 | ±0.0010 |
| 29.9 | 7.23 | 0.0742 | ±0.0012 |
| 35.2 | 8.51 | 0.0354 | ±0.0013 |
| 41.8 | 10.10 | 0.0096 | ±0.0002 |
| 49.6 | 12.00 | 0.0051 | ±0.0003 |

### Limits

As a test, six supercells were drawn from the harmonic phonons' own distribution of displacements, with zero-point motion. This is the rms force that the harmonic constants miss in them, as a share of the whole, at the first of 100, 300 and 600 K where it passes 40%. The test's supercell is smaller than the phonons', and has harmonic constants of its own. A large share need not shift an element's mean frequency much.

| T (K) | All atoms of S227 | Li | Na | Cl | Cu | Ga | Ag | Cs |
| --- | --- | --- | --- | --- | --- | --- | --- | --- |
| 300 | 46% | 54% | 41% | 45% | 55% | 54% | 72% | 34% |

The bars cover the sampling alone. Incoherent scattering, absorption, scattering by several phonons and the modes' widths are left out, as is which Q and E an instrument can reach. In S227 46% of the rms force at 300 K isn't harmonic, so its values at that temperature and above are rough. No separate long-range electric term is added to the phonons, so the splitting of longitudinal from transverse optical modes is missing at Γ and rough near it.

## Powder patterns and thermal motion of polymorph S227

DFT here is VASP in r²SCAN+rVV10.

The phonons here are calculated in the learned interatomic potential that was used for the structure search.

A powder pattern is how a laboratory would recognise the phase. The lines' places follow from the cell by Bragg's law, λ = 2d sin θ, and their strengths from the structure factor F = Σ f·exp(−2π² g·U·g)·exp(2πi g·r), summed over the atoms. Here g is the reciprocal vector of length 1/d, r an atom's place, U its tensor of mean square displacements, and f its scattering strength. For X-rays f starts at the atomic number and falls with sin θ/λ, and for neutrons it's a fixed length, which doesn't grow with the atomic number. Both come from standard tables for neutral, natural atoms. The wavelength is set to λ = 1.5406 Å (copper Kα₁) throughout.

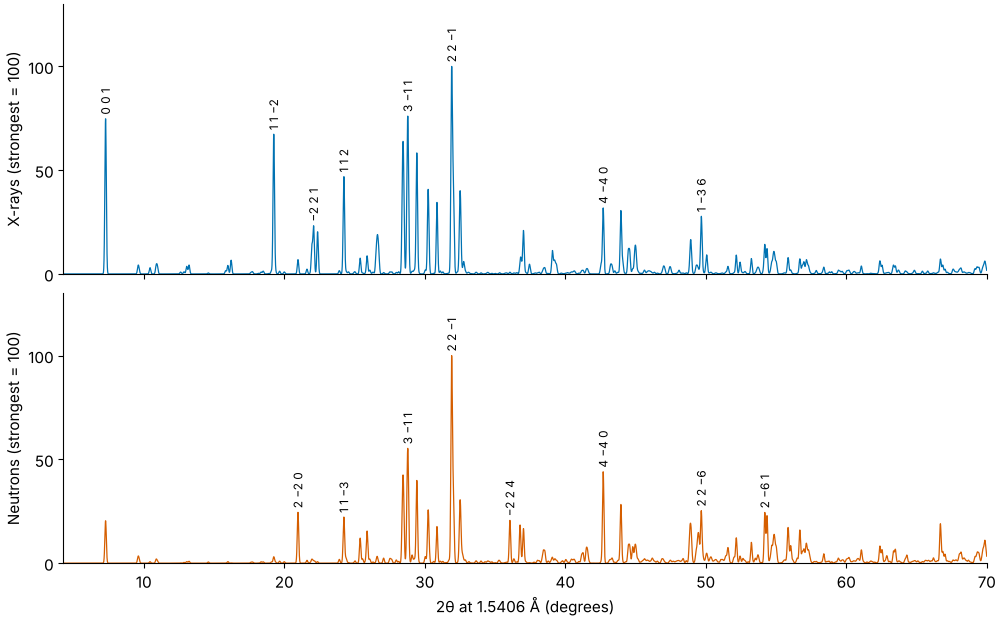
The calculated powder pattern of S227, for X-rays (top) and neutrons (bottom). Lines are given a full width of 0.12°, and some strong peaks are labelled, in the conventional cell of S227, by the reflection that adds the most at their top.

### Polymorph S227

DFT's static cell, in P1, has a = 10.010, b = 10.048 and c = 12.306 Å, with α = 96.3°, β = 98.0° and γ = 112.9°. The thermal strain comes from the learned potential's phonons in twelve strained cells. To first order it is the elastic compliance times Σ E·γ/V, where E is a mode's energy with its zero-point part, γ its Grüneisen tensor and V the volume. At 300 K that gives 1.29%, 1.17% and 1.17% along a, b and c. The cell then has a = 10.140, b = 10.166 and c = 12.450 Å, with α = 96.2°, β = 98.1° and γ = 113.0°, which is 3.6% larger in volume. The fractional coordinates are left as DFT's.

#### Thermal motion

An atom of mass m has U = Σ E·e·e*/(m·ω²), averaged over the mesh's wave vectors and summed over the branches, where E is a mode's energy with its zero-point part and e the atom's part of its eigenvector. These come from the learned potential's harmonic phonons, on a mesh of 8×8×6. A finite mesh misses a little of the longest waves' motion. At 300 K the distinct sites have the following, in Å², with B = 8π²U for the mean.

| Element and Wyckoff letter | x | y | z | Least U | Middle | Greatest | Mean U | B |
| --- | --- | --- | --- | --- | --- | --- | --- | --- |
| Li a | 0.3467 | 0.0206 | 0.8419 | 0.0246 | 0.0281 | 0.0710 | 0.0412 | 3.26 |
| Na a | 0.6985 | 0.9110 | 0.1544 | 0.0185 | 0.0252 | 0.0391 | 0.0276 | 2.18 |
| Na a | 0.2876 | 0.7334 | 0.0076 | 0.0212 | 0.0227 | 0.0240 | 0.0226 | 1.79 |
| Na a | 0.4390 | 0.1626 | 0.1418 | 0.0194 | 0.0265 | 0.0366 | 0.0275 | 2.17 |
| Na a | 0.0364 | 0.9921 | 0.9970 | 0.0210 | 0.0226 | 0.0292 | 0.0243 | 1.92 |
| Na a | 0.7953 | 0.2452 | 0.0028 | 0.0223 | 0.0233 | 0.0251 | 0.0235 | 1.86 |
| Na a | 0.1225 | 0.3334 | 0.8491 | 0.0205 | 0.0242 | 0.0352 | 0.0267 | 2.10 |
| Na a | 0.9510 | 0.6517 | 0.1448 | 0.0227 | 0.0278 | 0.0297 | 0.0268 | 2.11 |
| Na a | 0.5449 | 0.4944 | 0.9924 | 0.0202 | 0.0236 | 0.0328 | 0.0255 | 2.01 |
| Cl a | 0.5259 | 0.9898 | 0.9812 | 0.0190 | 0.0205 | 0.0301 | 0.0232 | 1.83 |
| Cl a | 0.0088 | 0.7155 | 0.3744 | 0.0189 | 0.0250 | 0.0262 | 0.0233 | 1.84 |
| Cl a | 0.5721 | 0.7701 | 0.6274 | 0.0197 | 0.0225 | 0.0275 | 0.0233 | 1.84 |
| Cl a | 0.4633 | 0.6615 | 0.1560 | 0.0175 | 0.0199 | 0.0299 | 0.0224 | 1.77 |
| Cl a | 0.0939 | 0.7844 | 0.8502 | 0.0177 | 0.0241 | 0.0261 | 0.0226 | 1.79 |
| Cl a | 0.2986 | 0.2036 | 0.9378 | 0.0203 | 0.0248 | 0.0298 | 0.0250 | 1.97 |
| Cl a | 0.7573 | 0.9653 | 0.3825 | 0.0191 | 0.0222 | 0.0255 | 0.0222 | 1.76 |
| Cl a | 0.3301 | 0.0201 | 0.6506 | 0.0206 | 0.0275 | 0.0297 | 0.0260 | 2.05 |
| Cl a | 0.2036 | 0.9096 | 0.1482 | 0.0181 | 0.0188 | 0.0234 | 0.0201 | 1.59 |
| Cl a | 0.8760 | 0.0846 | 0.8504 | 0.0181 | 0.0220 | 0.0227 | 0.0209 | 1.65 |
| Cl a | 0.0791 | 0.4772 | 0.0502 | 0.0167 | 0.0259 | 0.0413 | 0.0280 | 2.21 |
| Cl a | 0.5030 | 0.2133 | 0.3763 | 0.0188 | 0.0245 | 0.0275 | 0.0236 | 1.86 |
| Cl a | 0.0714 | 0.2745 | 0.6221 | 0.0193 | 0.0216 | 0.0258 | 0.0223 | 1.76 |
| Cl a | 0.9480 | 0.1478 | 0.1561 | 0.0187 | 0.0198 | 0.0269 | 0.0218 | 1.72 |
| Cl a | 0.7095 | 0.3967 | 0.8537 | 0.0183 | 0.0255 | 0.0314 | 0.0250 | 1.98 |
| Cl a | 0.7844 | 0.7568 | 0.0075 | 0.0176 | 0.0222 | 0.0292 | 0.0230 | 1.82 |
| Cl a | 0.2538 | 0.4703 | 0.3796 | 0.0207 | 0.0219 | 0.0354 | 0.0260 | 2.05 |
| Cl a | 0.8213 | 0.5249 | 0.6094 | 0.0178 | 0.0209 | 0.0259 | 0.0215 | 1.70 |
| Cl a | 0.6946 | 0.4010 | 0.1468 | 0.0173 | 0.0192 | 0.0232 | 0.0199 | 1.57 |
| Cl a | 0.3716 | 0.5810 | 0.8511 | 0.0182 | 0.0218 | 0.0229 | 0.0210 | 1.66 |
| Cu a | 0.8843 | 0.5819 | 0.8051 | 0.0246 | 0.0312 | 0.0340 | 0.0299 | 2.36 |
| Ga a | 0.2448 | 0.3757 | 0.1709 | 0.0189 | 0.0287 | 0.0315 | 0.0264 | 2.08 |
| Ag a | 0.6324 | 0.8205 | 0.8425 | 0.0230 | 0.0291 | 0.0510 | 0.0343 | 2.71 |
| Cs a | 0.6369 | 0.5887 | 0.3792 | 0.0184 | 0.0228 | 0.0242 | 0.0218 | 1.72 |
| Cs a | 0.9462 | 0.9023 | 0.6268 | 0.0202 | 0.0225 | 0.0248 | 0.0225 | 1.78 |
| Cs a | 0.3842 | 0.8412 | 0.3788 | 0.0201 | 0.0211 | 0.0287 | 0.0233 | 1.84 |
| Cs a | 0.6957 | 0.1503 | 0.6238 | 0.0206 | 0.0223 | 0.0241 | 0.0223 | 1.76 |
| Cs a | 0.1338 | 0.0866 | 0.3831 | 0.0207 | 0.0226 | 0.0272 | 0.0235 | 1.85 |
| Cs a | 0.4500 | 0.3958 | 0.6348 | 0.0209 | 0.0232 | 0.0288 | 0.0243 | 1.92 |
| Cs a | 0.8799 | 0.3369 | 0.3749 | 0.0198 | 0.0208 | 0.0228 | 0.0211 | 1.67 |
| Cs a | 0.1945 | 0.6443 | 0.6192 | 0.0194 | 0.0211 | 0.0218 | 0.0208 | 1.64 |

| T (K) | Mean U of Li | Mean U of Na | Mean U of Cl | Mean U of Cu | Mean U of Ga | Mean U of Ag | Mean U of Cs |
| --- | --- | --- | --- | --- | --- | --- | --- |
| 0 | 0.0117 | 0.0057 | 0.0043 | 0.0038 | 0.0034 | 0.0033 | 0.0024 |
| 100 | 0.0178 | 0.0100 | 0.0086 | 0.0105 | 0.0093 | 0.0118 | 0.0078 |
| 200 | 0.0289 | 0.0175 | 0.0157 | 0.0201 | 0.0177 | 0.0230 | 0.0151 |
| 300 | 0.0412 | 0.0256 | 0.0231 | 0.0299 | 0.0264 | 0.0343 | 0.0225 |
| 400 | 0.0539 | 0.0337 | 0.0305 | 0.0398 | 0.0351 | 0.0457 | 0.0299 |
| 600 | 0.0797 | 0.0503 | 0.0456 | 0.0595 | 0.0525 | 0.0685 | 0.0448 |
| 900 | 0.1187 | 0.0751 | 0.0682 | 0.0892 | 0.0786 | 0.1027 | 0.0671 |

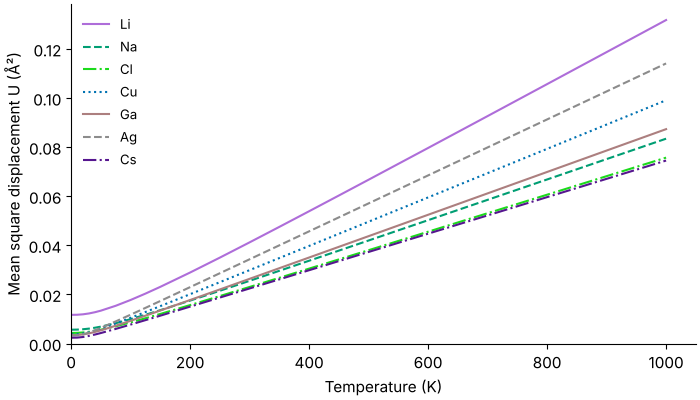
The harmonic mean square displacement along one direction in S227, averaged over directions and over each element's atoms. What remains at 0 K is zero-point motion.

#### The strongest X-ray line, worked through

For 2 2 −1, d = 2.8026 Å, so 2θ = 31.91° and sin θ/λ = 0.1784 per Å. Each element's sum is over its atoms in the calculated cell of 40, and holds their phases and thermal factors.

| Element | f (electrons) | Sum, real part | Imaginary part |
| --- | --- | --- | --- |
| Li | 1.80 | 0.654 | −0.523 |
| Na | 8.63 | 6.952 | 2.933 |
| Cl | 12.66 | 15.883 | 6.874 |
| Cu | 24.32 | 0.655 | 0.674 |
| Ga | 25.70 | 0.836 | 0.394 |
| Ag | 39.46 | 0.857 | 0.360 |
| Cs | 45.36 | 6.953 | 2.969 |

Adding f times each sum gives |F| = 709.5 electrons. The line's strength is |F|² times the number of equivalent reflections, 2, times the Lorentz and polarisation factor (1 + cos²2θ)/(sin²θ·cos θ) = 23.7. Neutrons have the same form without the factor 1 + cos²2θ.

#### Lines

From 2θ = 3.1° to 70°, 258 distinct reflections reach 1% of the strongest for X-rays or for neutrons. These are the 150 strongest. Reflections that overlap are listed apart.

| h k l | d (Å) | 2θ (°) | Equivalents | X-ray F (electrons) | X-ray strength (strongest = 100) | Neutron F (fm) | Neutron strength (strongest = 100) |
| --- | --- | --- | --- | --- | --- | --- | --- |
| 0 0 1 | 12.1295 | 7.28 | 2 | 143.1 | 84.7 | 28.3 | 22.6 |
| 0 1 0 | 9.2087 | 9.60 | 2 | 40.2 | 3.8 | 13.4 | 2.9 |
| 1 −1 0 | 8.4637 | 10.44 | 2 | 41.4 | 3.4 | 7.5 | 0.8 |
| 1 0 −1 | 8.1228 | 10.88 | 2 | 47.4 | 4.1 | 12.4 | 2.0 |
| 0 1 −1 | 8.0604 | 10.97 | 2 | 45.6 | 3.8 | 8.4 | 0.9 |
| 0 1 1 | 6.7749 | 13.06 | 2 | 56.9 | 4.1 | 9.5 | 0.8 |
| 1 0 1 | 6.6910 | 13.22 | 2 | 62.6 | 4.9 | 10.7 | 1.0 |
| 0 1 −2 | 5.5398 | 15.99 | 2 | 74.1 | 4.6 | 11.8 | 0.8 |
| 1 1 0 | 5.4616 | 16.22 | 2 | 67.0 | 3.7 | 3.5 | 0.1 |
| 1 1 −1 | 5.4609 | 16.22 | 2 | 68.5 | 3.8 | 2.7 | 0.0 |
| 1 1 1 | 4.6073 | 19.25 | 2 | 254.6 | 37.3 | 21.3 | 1.9 |
| 1 1 −2 | 4.6060 | 19.25 | 2 | 257.5 | 38.1 | 18.8 | 1.5 |
| 2 −2 0 | 4.2319 | 20.98 | 2 | 127.5 | 7.8 | 88.0 | 27.1 |
| −2 1 2 | 4.1083 | 21.61 | 2 | 76.2 | 2.6 | 21.4 | 1.5 |
| 0 0 3 | 4.0432 | 21.97 | 2 | 182.7 | 14.6 | 19.6 | 1.2 |
| −2 2 1 | 4.0209 | 22.09 | 2 | 241.9 | 25.3 | 11.8 | 0.4 |
| 2 −2 1 | 3.9708 | 22.37 | 2 | 229.0 | 22.1 | 9.1 | 0.3 |
| 1 1 2 | 3.6689 | 24.24 | 2 | 276.6 | 27.3 | 65.8 | 11.5 |
| 1 1 −3 | 3.6678 | 24.25 | 2 | 267.7 | 25.5 | 69.2 | 12.7 |
| 2 −1 2 | 3.6471 | 24.39 | 2 | 53.9 | 1.0 | 29.4 | 2.3 |
| −2 2 2 | 3.5038 | 25.40 | 2 | 163.1 | 8.6 | 74.2 | 13.3 |
| 0 1 3 | 3.4803 | 25.57 | 2 | 42.8 | 0.6 | 30.5 | 2.2 |
| 2 −2 2 | 3.4381 | 25.89 | 2 | 178.2 | 9.9 | 85.5 | 17.1 |
| 1 −3 0 | 3.3570 | 26.53 | 2 | 169.4 | 8.5 | 14.6 | 0.5 |
| −3 1 1 | 3.3480 | 26.60 | 2 | 172.3 | 8.7 | 13.6 | 0.4 |
| 1 −3 1 | 3.3421 | 26.65 | 2 | 184.2 | 9.9 | 9.6 | 0.2 |
| 3 −1 0 | 3.3335 | 26.72 | 2 | 185.2 | 9.9 | 10.0 | 0.2 |
| 1 −2 3 | 3.2913 | 27.07 | 2 | 52.0 | 0.8 | 35.4 | 2.7 |
| −1 3 1 | 3.1383 | 28.42 | 2 | 427.1 | 46.5 | 125.0 | 30.5 |
| −3 1 2 | 3.1306 | 28.49 | 2 | 425.9 | 45.9 | 123.5 | 29.6 |
| 1 −3 2 | 3.1021 | 28.76 | 2 | 454.6 | 51.3 | 136.9 | 35.8 |
| 3 −1 1 | 3.0955 | 28.82 | 2 | 455.8 | 51.3 | 138.3 | 36.4 |
| 1 0 −4 | 3.0666 | 29.10 | 2 | 74.5 | 1.3 | 45.6 | 3.9 |
| 0 0 4 | 3.0324 | 29.43 | 2 | 526.3 | 65.4 | 152.7 | 42.6 |
| 2 −1 3 | 2.9729 | 30.03 | 2 | 74.8 | 1.3 | 38.7 | 2.6 |
| −2 2 3 | 2.9533 | 30.24 | 2 | 438.0 | 42.8 | 117.3 | 23.9 |
| 1 1 3 | 2.9481 | 30.29 | 2 | 95.4 | 2.0 | 38.0 | 2.5 |
| 1 1 −4 | 2.9472 | 30.30 | 2 | 100.8 | 2.3 | 41.6 | 3.0 |
| 2 −2 3 | 2.8944 | 30.87 | 2 | 427.6 | 39.0 | 108.1 | 19.5 |
| 2 2 −1 | 2.8026 | 31.91 | 2 | 709.5 | 100.0 | 252.3 | 100.0 |
| −1 3 2 | 2.7959 | 31.99 | 2 | 388.5 | 29.8 | 120.6 | 22.7 |
| −3 1 3 | 2.7902 | 32.05 | 2 | 392.8 | 30.3 | 123.1 | 23.6 |
| 1 −3 3 | 2.7535 | 32.49 | 2 | 370.9 | 26.3 | 112.1 | 19.1 |
| 3 −1 2 | 2.7490 | 32.55 | 2 | 366.5 | 25.6 | 109.7 | 18.2 |
| 0 1 4 | 2.7386 | 32.67 | 2 | 77.4 | 1.1 | 49.4 | 3.7 |
| 2 2 0 | 2.7308 | 32.77 | 2 | 124.6 | 2.9 | 25.1 | 0.9 |
| 2 2 −2 | 2.7304 | 32.77 | 2 | 136.4 | 3.5 | 16.6 | 0.4 |
| −2 2 4 | 2.4887 | 36.06 | 2 | 73.5 | 0.8 | 134.5 | 22.6 |
| 2 −2 4 | 2.4417 | 36.78 | 2 | 79.0 | 0.9 | 126.3 | 19.3 |
| −1 3 3 | 2.4404 | 36.80 | 2 | 188.7 | 5.2 | 21.7 | 0.6 |
| −3 1 4 | 2.4365 | 36.86 | 2 | 181.3 | 4.8 | 18.2 | 0.4 |
| 0 0 5 | 2.4259 | 37.03 | 2 | 381.2 | 20.9 | 114.5 | 15.6 |
| 1 −3 4 | 2.4009 | 37.43 | 2 | 138.1 | 2.7 | 8.9 | 0.1 |
| 3 −1 3 | 2.3981 | 37.47 | 2 | 148.6 | 3.1 | 10.2 | 0.1 |
| 0 4 −1 | 2.3396 | 38.45 | 2 | 136.7 | 2.5 | 70.7 | 5.6 |
| 4 0 −1 | 2.3336 | 38.55 | 2 | 141.0 | 2.6 | 67.3 | 5.0 |
| 2 2 2 | 2.3037 | 39.07 | 2 | 167.0 | 3.6 | 32.7 | 1.2 |
| 2 2 −4 | 2.3030 | 39.08 | 2 | 175.6 | 3.9 | 35.2 | 1.3 |
| 0 4 0 | 2.3022 | 39.10 | 2 | 202.5 | 5.2 | 21.9 | 0.5 |
| 4 0 −2 | 2.2962 | 39.20 | 2 | 185.4 | 4.4 | 27.6 | 0.8 |
| 0 4 −2 | 2.2924 | 39.27 | 2 | 169.7 | 3.6 | 23.2 | 0.6 |
| 4 0 0 | 2.2870 | 39.37 | 2 | 184.1 | 4.3 | 18.8 | 0.4 |
| 0 4 1 | 2.1912 | 41.16 | 2 | 118.9 | 1.6 | 63.5 | 4.0 |
| 4 0 −3 | 2.1859 | 41.27 | 2 | 125.3 | 1.8 | 71.5 | 5.0 |
| 0 4 −3 | 2.1745 | 41.49 | 2 | 139.2 | 2.2 | 83.7 | 6.8 |
| 4 0 1 | 2.1701 | 41.58 | 2 | 132.8 | 2.0 | 75.1 | 5.5 |
| −2 2 5 | 2.1232 | 42.55 | 2 | 178.7 | 3.4 | 9.6 | 0.1 |
| 4 −4 0 | 2.1159 | 42.70 | 2 | 576.4 | 34.8 | 228.0 | 48.1 |
| −4 4 1 | 2.0916 | 43.22 | 2 | 169.0 | 2.9 | 23.5 | 0.5 |
| 2 −2 5 | 2.0866 | 43.33 | 2 | 169.3 | 2.9 | 4.3 | 0.0 |
| 2 2 3 | 2.0585 | 43.95 | 2 | 425.7 | 17.8 | 137.8 | 16.7 |
| 2 2 −5 | 2.0578 | 43.96 | 2 | 411.6 | 16.6 | 128.8 | 14.6 |
| 1 1 5 | 2.0524 | 44.09 | 2 | 173.4 | 2.9 | 12.6 | 0.1 |
| 1 1 −6 | 2.0520 | 44.10 | 2 | 185.2 | 3.3 | 8.5 | 0.1 |
| 0 4 2 | 2.0351 | 44.48 | 2 | 347.1 | 11.5 | 97.5 | 8.2 |
| 4 0 −4 | 2.0307 | 44.58 | 2 | 342.0 | 11.1 | 96.7 | 8.0 |
| 0 0 6 | 2.0216 | 44.80 | 2 | 158.7 | 2.4 | 93.2 | 7.4 |
| 0 4 −4 | 2.0151 | 44.95 | 2 | 337.8 | 10.6 | 91.7 | 7.1 |
| 4 0 2 | 2.0117 | 45.03 | 2 | 339.7 | 10.7 | 88.0 | 6.5 |
| −3 5 1 | 1.9330 | 46.97 | 2 | 192.8 | 3.1 | 29.6 | 0.7 |
| −5 3 2 | 1.9295 | 47.06 | 2 | 193.9 | 3.2 | 27.6 | 0.6 |
| 3 −5 2 | 1.9161 | 47.41 | 2 | 181.1 | 2.7 | 32.5 | 0.8 |
| 5 −3 1 | 1.9129 | 47.49 | 2 | 183.6 | 2.8 | 33.9 | 0.9 |
| 0 4 3 | 1.8627 | 48.86 | 2 | 68.1 | 0.4 | 121.8 | 10.9 |
| −1 3 5 | 1.8612 | 48.90 | 2 | 346.6 | 9.3 | 79.6 | 4.6 |
| 4 −4 3 | 1.8594 | 48.95 | 2 | 175.5 | 2.4 | 28.8 | 0.6 |
| −3 1 6 | 1.8594 | 48.95 | 2 | 334.5 | 8.6 | 72.4 | 3.8 |
| 4 0 −5 | 1.8592 | 48.95 | 2 | 78.6 | 0.5 | 112.7 | 9.3 |
| −3 5 2 | 1.8466 | 49.31 | 2 | 204.1 | 3.1 | 61.8 | 2.8 |
| 0 3 −6 | 1.8466 | 49.31 | 2 | 85.5 | 0.6 | 62.5 | 2.8 |
| −5 3 3 | 1.8435 | 49.40 | 2 | 200.5 | 3.0 | 64.4 | 3.0 |
| 0 4 −5 | 1.8422 | 49.43 | 2 | 93.1 | 0.7 | 103.5 | 7.7 |
| 4 0 3 | 1.8397 | 49.50 | 2 | 83.3 | 0.5 | 110.1 | 8.7 |
| 2 2 4 | 1.8345 | 49.66 | 2 | 322.9 | 7.8 | 108.8 | 8.4 |
| 2 2 −6 | 1.8339 | 49.67 | 2 | 319.3 | 7.6 | 113.2 | 9.1 |
| 1 −3 6 | 1.8337 | 49.68 | 2 | 344.9 | 8.8 | 81.2 | 4.7 |
| 3 −1 5 | 1.8325 | 49.71 | 2 | 357.8 | 9.5 | 88.6 | 5.6 |
| 3 −5 3 | 1.8223 | 50.01 | 2 | 203.7 | 3.0 | 54.1 | 2.1 |
| 3 3 0 | 1.8205 | 50.06 | 2 | 205.9 | 3.1 | 24.6 | 0.4 |
| 3 3 −3 | 1.8203 | 50.07 | 2 | 181.6 | 2.4 | 32.2 | 0.7 |
| 5 −3 2 | 1.8196 | 50.09 | 2 | 210.7 | 3.2 | 51.5 | 1.9 |
| 2 −2 6 | 1.8100 | 50.37 | 2 | 102.1 | 0.8 | 58.9 | 2.4 |
| 1 1 6 | 1.7707 | 51.57 | 2 | 173.3 | 2.0 | 72.2 | 3.5 |
| 1 1 −7 | 1.7704 | 51.58 | 2 | 165.8 | 1.9 | 75.3 | 3.8 |
| −4 4 4 | 1.7519 | 52.17 | 2 | 379.9 | 9.6 | 137.1 | 12.3 |
| 3 3 1 | 1.7437 | 52.43 | 2 | 219.5 | 3.2 | 57.7 | 2.2 |
| 3 3 −4 | 1.7434 | 52.44 | 2 | 221.4 | 3.2 | 43.8 | 1.2 |
| 3 0 5 | 1.7373 | 52.64 | 2 | 65.6 | 0.3 | 59.6 | 2.3 |
| 4 −4 4 | 1.7191 | 53.24 | 2 | 362.0 | 8.3 | 129.1 | 10.6 |
| 2 −6 1 | 1.6910 | 54.20 | 2 | 476.5 | 13.8 | 204.5 | 25.8 |
| −6 2 1 | 1.6864 | 54.36 | 2 | 474.9 | 13.6 | 201.0 | 24.8 |
| 1 5 0 | 1.6768 | 54.70 | 2 | 289.0 | 5.0 | 104.8 | 6.7 |
| 5 1 −3 | 1.6733 | 54.82 | 2 | 314.5 | 5.9 | 123.4 | 9.2 |
| 1 5 −3 | 1.6711 | 54.90 | 2 | 328.1 | 6.4 | 127.8 | 9.9 |
| 5 1 0 | 1.6680 | 55.01 | 2 | 304.3 | 5.5 | 110.0 | 7.3 |
| −1 3 6 | 1.6452 | 55.84 | 2 | 282.2 | 4.5 | 127.9 | 9.6 |
| −3 1 7 | 1.6439 | 55.88 | 2 | 286.2 | 4.7 | 131.2 | 10.1 |
| 2 2 5 | 1.6398 | 56.04 | 2 | 124.9 | 0.9 | 78.5 | 3.6 |
| 2 2 −7 | 1.6393 | 56.05 | 2 | 118.9 | 0.8 | 79.0 | 3.7 |
| 1 −3 7 | 1.6227 | 56.68 | 2 | 279.6 | 4.3 | 125.3 | 9.0 |
| 3 −1 6 | 1.6220 | 56.71 | 2 | 272.0 | 4.1 | 120.1 | 8.3 |
| 1 5 1 | 1.6179 | 56.86 | 2 | 271.2 | 4.0 | 96.4 | 5.3 |
| −2 2 7 | 1.6150 | 56.97 | 2 | 201.3 | 2.2 | 48.4 | 1.3 |
| 5 1 −4 | 1.6146 | 56.99 | 2 | 265.6 | 3.8 | 89.1 | 4.5 |
| −4 4 5 | 1.6107 | 57.14 | 2 | 291.3 | 4.6 | 107.4 | 6.5 |
| 1 5 −4 | 1.6093 | 57.19 | 2 | 251.9 | 3.4 | 83.4 | 3.9 |
| 5 1 1 | 1.6067 | 57.30 | 2 | 268.9 | 3.9 | 99.7 | 5.6 |
| 4 −4 5 | 1.5789 | 58.40 | 2 | 257.9 | 3.4 | 89.8 | 4.4 |
| 0 0 8 | 1.5162 | 61.07 | 2 | 299.7 | 4.2 | 113.2 | 6.6 |
| −2 6 3 | 1.4872 | 62.39 | 2 | 331.3 | 4.9 | 127.6 | 8.1 |
| −6 2 5 | 1.4839 | 62.55 | 2 | 319.1 | 4.5 | 117.3 | 6.8 |
| −4 4 6 | 1.4766 | 62.89 | 2 | 93.3 | 0.4 | 74.4 | 2.7 |
| 2 −6 5 | 1.4667 | 63.36 | 2 | 299.6 | 3.9 | 107.8 | 5.6 |
| 6 −2 3 | 1.4640 | 63.49 | 2 | 311.4 | 4.1 | 113.2 | 6.2 |
| 4 −4 6 | 1.4472 | 64.32 | 2 | 102.6 | 0.4 | 82.4 | 3.2 |
| 6 −6 0 | 1.4106 | 66.20 | 2 | 119.1 | 0.6 | 72.0 | 2.4 |
| 4 4 −2 | 1.4013 | 66.69 | 2 | 425.9 | 7.0 | 201.8 | 18.4 |
| −2 6 4 | 1.3979 | 66.87 | 2 | 252.0 | 2.4 | 96.9 | 4.2 |
| −6 2 6 | 1.3951 | 67.03 | 2 | 250.2 | 2.4 | 100.3 | 4.5 |
| 2 −6 6 | 1.3767 | 68.04 | 2 | 230.0 | 1.9 | 93.4 | 3.8 |
| 6 −2 4 | 1.3745 | 68.17 | 2 | 231.9 | 2.0 | 90.0 | 3.6 |
| 1 5 4 | 1.3574 | 69.15 | 2 | 271.5 | 2.6 | 79.7 | 2.7 |
| 5 1 −7 | 1.3553 | 69.27 | 2 | 263.6 | 2.5 | 78.0 | 2.6 |
| −5 7 1 | 1.3541 | 69.35 | 2 | 240.9 | 2.1 | 81.4 | 2.8 |
| −7 5 2 | 1.3523 | 69.45 | 2 | 243.0 | 2.1 | 81.1 | 2.8 |
| 0 0 9 | 1.3477 | 69.72 | 2 | 250.8 | 2.2 | 104.3 | 4.6 |
| 1 5 −7 | 1.3464 | 69.80 | 2 | 269.8 | 2.5 | 84.1 | 3.0 |
| 5 −7 2 | 1.3453 | 69.86 | 2 | 244.1 | 2.1 | 93.0 | 3.7 |
| 5 1 4 | 1.3450 | 69.88 | 2 | 277.0 | 2.7 | 84.5 | 3.0 |
| 7 −5 1 | 1.3436 | 69.96 | 2 | 242.8 | 2.1 | 93.4 | 3.7 |

### Limits

As a test, six supercells were drawn from the harmonic phonons' own distribution of displacements, with zero-point motion. This is the rms force that the harmonic constants miss in them, as a share of the whole, at the first of 100, 300 and 600 K where it passes 40%. The test's supercell is smaller than the phonons', and has harmonic constants of its own. A large share need not shift an element's mean frequency much.

| T (K) | All atoms of S227 | Li | Na | Cl | Cu | Ga | Ag | Cs |
| --- | --- | --- | --- | --- | --- | --- | --- | --- |
| 300 | 46% | 54% | 41% | 45% | 55% | 54% | 72% | 34% |

Texture, absorption, anomalous scattering and diffuse scattering are left out. In S227 46% of the rms force at 300 K isn't harmonic, so its values at that temperature and above are rough. No separate long-range electric term is added to the phonons, so the splitting of longitudinal from transverse optical modes is missing at Γ and rough near it.

## Local structure and the atoms' vibrations of polymorph S227

The phonons here are calculated in the learned interatomic potential that was used for the structure search.

Total scattering and X-ray absorption fine structure see distances between atoms, blurred by vibration. Neighbours tend to move together, so the blur is less than their separate motions would give. For two atoms joined by the unit vector d, the mean square relative displacement is σ² = d·U₁·d + d·U₂·d − 2⟨(d·u₁)(d·u₂)⟩, where U is an atom's own mean square displacement and the last term is summed over all the phonons with their phases.

### Polymorph S227

The phonons are the learned potential's, from a supercell of 1400 atoms and a mesh of 8×8×6 wave vectors. Distances are those of its static structure, with no thermal expansion.

#### Near contacts

Each row is a set of contacts that symmetry makes equal, in the first shell of its two elements. Two elements are listed if their shortest distance is within 1.25 times the larger of their nearest-neighbour distances. A shell ends at the widest gap in their distances that begins within 1.35 times the shortest. σ² is in Å². The last column is the share of the two atoms' separate motion at 300 K that their moving together removes.

| Pair | Length (Å) | In the primitive cell | σ² at 20 K | σ² at 100 K | σ² at 200 K | σ² at 300 K | σ² at 450 K | σ² at 600 K | Correlation |
| --- | --- | --- | --- | --- | --- | --- | --- | --- | --- |
| Li–Cl | 2.317 | 1 | 0.0082 | 0.0086 | 0.0104 | 0.0130 | 0.0178 | 0.0228 | 74% |
| Li–Cl | 2.327 | 1 | 0.0084 | 0.0089 | 0.0110 | 0.0140 | 0.0192 | 0.0247 | 74% |
| Li–Cl | 2.432 | 1 | 0.0105 | 0.0120 | 0.0164 | 0.0220 | 0.0311 | 0.0406 | 60% |
| Li–Cl | 2.726 | 1 | 0.0232 | 0.0390 | 0.0685 | 0.0999 | 0.1480 | 0.1965 | −5% |
| Cs–Li | 4.044 | 1 | 0.0120 | 0.0172 | 0.0276 | 0.0391 | 0.0571 | 0.0754 | 32% |
| Cs–Li | 4.148 | 1 | 0.0135 | 0.0198 | 0.0324 | 0.0462 | 0.0677 | 0.0895 | 30% |
| Cs–Li | 4.579 | 1 | 0.0148 | 0.0227 | 0.0381 | 0.0548 | 0.0806 | 0.1067 | 27% |
| Cs–Li | 4.647 | 1 | 0.0145 | 0.0230 | 0.0387 | 0.0557 | 0.0819 | 0.1084 | 24% |
| Na–Cl | 2.684 | 1 | 0.0062 | 0.0074 | 0.0111 | 0.0154 | 0.0224 | 0.0295 | 60% |
| Na–Cl | 2.685 | 1 | 0.0062 | 0.0074 | 0.0111 | 0.0155 | 0.0225 | 0.0296 | 60% |
| Na–Cl | 2.692 | 1 | 0.0065 | 0.0076 | 0.0115 | 0.0161 | 0.0234 | 0.0308 | 70% |
| Na–Cl | 2.718 | 1 | 0.0065 | 0.0078 | 0.0119 | 0.0168 | 0.0243 | 0.0321 | 60% |
| Na–Cl | 2.721 | 1 | 0.0069 | 0.0083 | 0.0128 | 0.0181 | 0.0264 | 0.0348 | 61% |
| Na–Cl | 2.727 | 1 | 0.0066 | 0.0079 | 0.0120 | 0.0169 | 0.0245 | 0.0323 | 59% |
| Na–Cl | 2.728 | 1 | 0.0066 | 0.0080 | 0.0122 | 0.0171 | 0.0249 | 0.0328 | 56% |
| Na–Cl | 2.729 | 1 | 0.0065 | 0.0078 | 0.0119 | 0.0167 | 0.0242 | 0.0319 | 60% |
| Na–Cl | 2.730 | 1 | 0.0066 | 0.0080 | 0.0122 | 0.0172 | 0.0250 | 0.0330 | 55% |
| Na–Cl | 2.734 | 1 | 0.0065 | 0.0079 | 0.0121 | 0.0170 | 0.0247 | 0.0325 | 59% |
| Na–Cl | 2.735 | 1 | 0.0065 | 0.0079 | 0.0120 | 0.0169 | 0.0245 | 0.0324 | 58% |
| Na–Cl | 2.736 | 1 | 0.0071 | 0.0089 | 0.0140 | 0.0198 | 0.0289 | 0.0381 | 60% |
| Na–Cl | 2.736 | 1 | 0.0068 | 0.0085 | 0.0132 | 0.0186 | 0.0272 | 0.0358 | 56% |
| Na–Cl | 2.737 | 1 | 0.0068 | 0.0085 | 0.0133 | 0.0187 | 0.0273 | 0.0360 | 56% |
| Na–Cl | 2.748 | 1 | 0.0069 | 0.0085 | 0.0131 | 0.0185 | 0.0269 | 0.0355 | 55% |
| Na–Cl | 2.749 | 1 | 0.0067 | 0.0082 | 0.0127 | 0.0179 | 0.0260 | 0.0343 | 57% |
| Na–Cl | 2.749 | 1 | 0.0073 | 0.0091 | 0.0143 | 0.0204 | 0.0297 | 0.0393 | 61% |
| Na–Cl | 2.756 | 1 | 0.0076 | 0.0097 | 0.0154 | 0.0220 | 0.0321 | 0.0425 | 60% |
| Na–Cl | 2.759 | 1 | 0.0070 | 0.0087 | 0.0135 | 0.0191 | 0.0279 | 0.0368 | 56% |
| Na–Cl | 2.760 | 1 | 0.0071 | 0.0088 | 0.0137 | 0.0194 | 0.0283 | 0.0374 | 57% |
| Na–Cl | 2.760 | 1 | 0.0069 | 0.0085 | 0.0133 | 0.0187 | 0.0273 | 0.0361 | 53% |
| Na–Cl | 2.765 | 1 | 0.0069 | 0.0087 | 0.0136 | 0.0192 | 0.0281 | 0.0371 | 58% |
| Na–Cl | 2.773 | 1 | 0.0072 | 0.0093 | 0.0149 | 0.0211 | 0.0309 | 0.0408 | 55% |
| Na–Cl | 2.786 | 1 | 0.0079 | 0.0102 | 0.0164 | 0.0234 | 0.0344 | 0.0454 | 58% |
| Na–Cl | 2.789 | 1 | 0.0071 | 0.0091 | 0.0143 | 0.0203 | 0.0296 | 0.0392 | 54% |
| Na–Cl | 2.796 | 1 | 0.0082 | 0.0108 | 0.0177 | 0.0254 | 0.0373 | 0.0494 | 50% |
| Na–Cl | 2.796 | 1 | 0.0075 | 0.0096 | 0.0153 | 0.0218 | 0.0319 | 0.0422 | 51% |
| Na–Cl | 2.798 | 1 | 0.0075 | 0.0096 | 0.0154 | 0.0219 | 0.0320 | 0.0423 | 48% |
| Na–Cl | 2.800 | 1 | 0.0076 | 0.0098 | 0.0158 | 0.0225 | 0.0329 | 0.0435 | 51% |
| Na–Cl | 2.807 | 1 | 0.0080 | 0.0107 | 0.0175 | 0.0250 | 0.0367 | 0.0486 | 51% |
| Na–Cl | 2.817 | 1 | 0.0079 | 0.0103 | 0.0167 | 0.0240 | 0.0351 | 0.0465 | 42% |
| Na–Cl | 2.822 | 1 | 0.0079 | 0.0105 | 0.0170 | 0.0243 | 0.0357 | 0.0472 | 42% |
| Na–Cl | 2.835 | 1 | 0.0078 | 0.0103 | 0.0167 | 0.0238 | 0.0349 | 0.0462 | 43% |
| Na–Cl | 2.843 | 1 | 0.0086 | 0.0120 | 0.0200 | 0.0288 | 0.0424 | 0.0562 | 45% |
| Na–Cl | 2.847 | 1 | 0.0085 | 0.0116 | 0.0193 | 0.0277 | 0.0408 | 0.0540 | 49% |
| Na–Cl | 2.855 | 1 | 0.0088 | 0.0125 | 0.0210 | 0.0303 | 0.0447 | 0.0592 | 47% |
| Na–Cl | 2.875 | 1 | 0.0083 | 0.0113 | 0.0186 | 0.0268 | 0.0394 | 0.0522 | 38% |
| Na–Cl | 2.884 | 1 | 0.0088 | 0.0125 | 0.0210 | 0.0304 | 0.0448 | 0.0593 | 41% |
| Na–Cl | 2.899 | 1 | 0.0090 | 0.0130 | 0.0221 | 0.0320 | 0.0472 | 0.0626 | 35% |
| Na–Cl | 2.914 | 1 | 0.0101 | 0.0154 | 0.0267 | 0.0389 | 0.0575 | 0.0763 | 32% |
| Na–Cl | 2.922 | 1 | 0.0092 | 0.0135 | 0.0231 | 0.0335 | 0.0494 | 0.0656 | 30% |
| Na–Cl | 2.924 | 1 | 0.0105 | 0.0172 | 0.0304 | 0.0444 | 0.0658 | 0.0873 | 31% |
| Na–Cl | 2.928 | 1 | 0.0103 | 0.0164 | 0.0288 | 0.0420 | 0.0621 | 0.0825 | 32% |
| Na–Cl | 2.988 | 1 | 0.0114 | 0.0196 | 0.0351 | 0.0515 | 0.0764 | 0.1015 | 18% |
| Cu–Cl | 2.236 | 1 | 0.0029 | 0.0032 | 0.0043 | 0.0057 | 0.0081 | 0.0106 | 89% |
| Cu–Cl | 2.259 | 1 | 0.0032 | 0.0036 | 0.0052 | 0.0071 | 0.0101 | 0.0133 | 85% |
| Cu–Cl | 2.386 | 1 | 0.0047 | 0.0066 | 0.0109 | 0.0156 | 0.0229 | 0.0304 | 69% |
| Ga–Cl | 2.647 | 1 | 0.0052 | 0.0079 | 0.0135 | 0.0195 | 0.0288 | 0.0382 | 56% |
| Ga–Cl | 2.669 | 1 | 0.0053 | 0.0078 | 0.0132 | 0.0190 | 0.0281 | 0.0372 | 69% |
| Ga–Cl | 2.900 | 1 | 0.0071 | 0.0136 | 0.0248 | 0.0365 | 0.0543 | 0.0721 | 29% |
| Ga–Cl | 2.933 | 1 | 0.0073 | 0.0141 | 0.0259 | 0.0381 | 0.0566 | 0.0753 | 27% |
| Ga–Cl | 3.373 | 1 | 0.0065 | 0.0111 | 0.0199 | 0.0291 | 0.0432 | 0.0574 | 36% |
| Ag–Cl | 2.574 | 1 | 0.0038 | 0.0050 | 0.0081 | 0.0115 | 0.0168 | 0.0222 | 75% |
| Ag–Cl | 2.671 | 1 | 0.0050 | 0.0084 | 0.0147 | 0.0214 | 0.0316 | 0.0420 | 62% |
| Ag–Cl | 2.812 | 1 | 0.0061 | 0.0113 | 0.0206 | 0.0302 | 0.0449 | 0.0597 | 41% |
| Ag–Cl | 2.818 | 1 | 0.0061 | 0.0115 | 0.0210 | 0.0308 | 0.0458 | 0.0609 | 40% |
| Ag–Cl | 2.824 | 1 | 0.0073 | 0.0160 | 0.0299 | 0.0443 | 0.0660 | 0.0877 | 35% |
| Cs–Cl | 3.346 | 1 | 0.0045 | 0.0068 | 0.0116 | 0.0169 | 0.0249 | 0.0330 | 55% |
| Cs–Cl | 3.372 | 1 | 0.0048 | 0.0076 | 0.0132 | 0.0192 | 0.0284 | 0.0377 | 53% |
| Cs–Cl | 3.385 | 1 | 0.0050 | 0.0083 | 0.0146 | 0.0213 | 0.0316 | 0.0419 | 56% |
| Cs–Cl | 3.392 | 1 | 0.0049 | 0.0079 | 0.0139 | 0.0202 | 0.0299 | 0.0397 | 51% |
| Cs–Cl | 3.402 | 1 | 0.0048 | 0.0079 | 0.0138 | 0.0201 | 0.0297 | 0.0394 | 48% |
| Cs–Cl | 3.404 | 1 | 0.0049 | 0.0079 | 0.0138 | 0.0202 | 0.0299 | 0.0396 | 49% |
| Cs–Cl | 3.413 | 1 | 0.0052 | 0.0085 | 0.0149 | 0.0218 | 0.0322 | 0.0428 | 49% |
| Cs–Cl | 3.417 | 1 | 0.0053 | 0.0087 | 0.0154 | 0.0225 | 0.0333 | 0.0442 | 50% |
| Cs–Cl | 3.423 | 1 | 0.0052 | 0.0088 | 0.0156 | 0.0229 | 0.0339 | 0.0451 | 48% |
| Cs–Cl | 3.426 | 1 | 0.0052 | 0.0088 | 0.0156 | 0.0228 | 0.0338 | 0.0448 | 46% |
| Cs–Cl | 3.427 | 1 | 0.0053 | 0.0086 | 0.0152 | 0.0221 | 0.0328 | 0.0436 | 48% |
| Cs–Cl | 3.432 | 1 | 0.0053 | 0.0090 | 0.0160 | 0.0234 | 0.0347 | 0.0461 | 47% |
| Cs–Cl | 3.432 | 1 | 0.0055 | 0.0090 | 0.0160 | 0.0234 | 0.0346 | 0.0460 | 49% |
| Cs–Cl | 3.433 | 1 | 0.0054 | 0.0088 | 0.0157 | 0.0229 | 0.0339 | 0.0451 | 45% |
| Cs–Cl | 3.433 | 1 | 0.0054 | 0.0088 | 0.0155 | 0.0227 | 0.0336 | 0.0447 | 48% |
| Cs–Cl | 3.444 | 1 | 0.0055 | 0.0089 | 0.0157 | 0.0230 | 0.0341 | 0.0453 | 48% |
| Cs–Cl | 3.444 | 1 | 0.0055 | 0.0091 | 0.0162 | 0.0238 | 0.0352 | 0.0468 | 48% |
| Cs–Cl | 3.446 | 1 | 0.0054 | 0.0090 | 0.0160 | 0.0235 | 0.0348 | 0.0462 | 44% |
| Cs–Cl | 3.446 | 1 | 0.0055 | 0.0096 | 0.0172 | 0.0253 | 0.0375 | 0.0498 | 50% |
| Cs–Cl | 3.448 | 1 | 0.0055 | 0.0092 | 0.0164 | 0.0240 | 0.0356 | 0.0473 | 45% |
| Cs–Cl | 3.449 | 1 | 0.0055 | 0.0094 | 0.0167 | 0.0245 | 0.0363 | 0.0482 | 44% |
| Cs–Cl | 3.451 | 1 | 0.0053 | 0.0086 | 0.0151 | 0.0221 | 0.0328 | 0.0435 | 46% |
| Cs–Cl | 3.452 | 1 | 0.0054 | 0.0091 | 0.0161 | 0.0236 | 0.0349 | 0.0464 | 43% |
| Cs–Cl | 3.453 | 1 | 0.0060 | 0.0106 | 0.0192 | 0.0282 | 0.0419 | 0.0557 | 49% |
| Cs–Cl | 3.459 | 1 | 0.0055 | 0.0093 | 0.0165 | 0.0242 | 0.0359 | 0.0477 | 42% |
| Cs–Cl | 3.460 | 1 | 0.0053 | 0.0089 | 0.0159 | 0.0232 | 0.0344 | 0.0457 | 47% |
| Cs–Cl | 3.462 | 1 | 0.0056 | 0.0095 | 0.0169 | 0.0248 | 0.0368 | 0.0489 | 43% |
| Cs–Cl | 3.463 | 1 | 0.0056 | 0.0096 | 0.0171 | 0.0251 | 0.0373 | 0.0495 | 45% |
| Cs–Cl | 3.464 | 1 | 0.0056 | 0.0094 | 0.0167 | 0.0245 | 0.0363 | 0.0482 | 47% |
| Cs–Cl | 3.465 | 1 | 0.0056 | 0.0096 | 0.0171 | 0.0250 | 0.0371 | 0.0493 | 42% |
| Cs–Cl | 3.470 | 1 | 0.0056 | 0.0096 | 0.0172 | 0.0252 | 0.0375 | 0.0498 | 42% |
| Cs–Cl | 3.471 | 1 | 0.0056 | 0.0095 | 0.0169 | 0.0247 | 0.0367 | 0.0487 | 42% |
| Cs–Cl | 3.478 | 1 | 0.0058 | 0.0100 | 0.0180 | 0.0264 | 0.0392 | 0.0520 | 41% |
| Cs–Cl | 3.479 | 1 | 0.0055 | 0.0096 | 0.0172 | 0.0252 | 0.0374 | 0.0497 | 38% |
| Cs–Cl | 3.480 | 1 | 0.0057 | 0.0099 | 0.0177 | 0.0259 | 0.0385 | 0.0512 | 39% |
| Cs–Cl | 3.480 | 1 | 0.0057 | 0.0098 | 0.0175 | 0.0257 | 0.0381 | 0.0507 | 41% |
| Cs–Cl | 3.480 | 1 | 0.0057 | 0.0099 | 0.0177 | 0.0259 | 0.0385 | 0.0512 | 41% |
| Cs–Cl | 3.481 | 1 | 0.0056 | 0.0099 | 0.0178 | 0.0261 | 0.0387 | 0.0514 | 41% |
| Cs–Cl | 3.483 | 1 | 0.0059 | 0.0104 | 0.0187 | 0.0274 | 0.0407 | 0.0541 | 43% |
| Cs–Cl | 3.484 | 1 | 0.0057 | 0.0099 | 0.0179 | 0.0262 | 0.0389 | 0.0517 | 40% |
| Cs–Cl | 3.487 | 1 | 0.0054 | 0.0097 | 0.0174 | 0.0255 | 0.0378 | 0.0502 | 39% |
| Cs–Cl | 3.502 | 1 | 0.0058 | 0.0103 | 0.0185 | 0.0272 | 0.0404 | 0.0536 | 38% |
| Cs–Cl | 3.503 | 1 | 0.0058 | 0.0104 | 0.0187 | 0.0275 | 0.0408 | 0.0543 | 38% |
| Cs–Cl | 3.508 | 1 | 0.0059 | 0.0103 | 0.0186 | 0.0273 | 0.0406 | 0.0539 | 42% |
| Cs–Cl | 3.510 | 1 | 0.0059 | 0.0107 | 0.0193 | 0.0283 | 0.0421 | 0.0559 | 37% |
| Cs–Cl | 3.517 | 1 | 0.0059 | 0.0105 | 0.0190 | 0.0279 | 0.0415 | 0.0551 | 35% |
| Cs–Cl | 3.517 | 1 | 0.0059 | 0.0108 | 0.0195 | 0.0286 | 0.0426 | 0.0566 | 35% |
| Cs–Cl | 3.526 | 1 | 0.0060 | 0.0109 | 0.0197 | 0.0290 | 0.0431 | 0.0573 | 40% |
| Cs–Cl | 3.529 | 1 | 0.0061 | 0.0111 | 0.0202 | 0.0298 | 0.0442 | 0.0588 | 35% |
| Cs–Cl | 3.545 | 1 | 0.0060 | 0.0111 | 0.0201 | 0.0295 | 0.0439 | 0.0583 | 37% |
| Cs–Cl | 3.553 | 1 | 0.0063 | 0.0119 | 0.0217 | 0.0319 | 0.0475 | 0.0631 | 32% |
| Cs–Cl | 3.558 | 1 | 0.0062 | 0.0118 | 0.0215 | 0.0317 | 0.0472 | 0.0627 | 32% |
| Cs–Cl | 3.573 | 1 | 0.0063 | 0.0118 | 0.0216 | 0.0318 | 0.0473 | 0.0629 | 33% |
| Cs–Cl | 3.574 | 1 | 0.0063 | 0.0121 | 0.0221 | 0.0326 | 0.0486 | 0.0645 | 29% |
| Cs–Cl | 3.582 | 1 | 0.0062 | 0.0116 | 0.0213 | 0.0313 | 0.0465 | 0.0619 | 28% |
| Cs–Cl | 3.602 | 1 | 0.0066 | 0.0127 | 0.0234 | 0.0345 | 0.0513 | 0.0683 | 26% |
| Cs–Cl | 3.622 | 1 | 0.0067 | 0.0129 | 0.0237 | 0.0350 | 0.0520 | 0.0692 | 24% |
| Cs–Cl | 3.641 | 1 | 0.0064 | 0.0132 | 0.0244 | 0.0360 | 0.0536 | 0.0712 | 24% |
| Cs–Cl | 3.657 | 1 | 0.0066 | 0.0140 | 0.0260 | 0.0384 | 0.0572 | 0.0761 | 20% |
| Cs–Cl | 3.675 | 1 | 0.0072 | 0.0150 | 0.0279 | 0.0412 | 0.0615 | 0.0818 | 18% |
| Cs–Cl | 3.684 | 1 | 0.0072 | 0.0151 | 0.0282 | 0.0417 | 0.0621 | 0.0827 | 16% |
| Cs–Cl | 3.701 | 1 | 0.0082 | 0.0184 | 0.0348 | 0.0515 | 0.0769 | 0.1023 | 17% |
| Cs–Cl | 3.848 | 1 | 0.0080 | 0.0188 | 0.0355 | 0.0527 | 0.0786 | 0.1046 | 5% |
| Cs–Cl | 3.860 | 1 | 0.0081 | 0.0190 | 0.0359 | 0.0533 | 0.0795 | 0.1059 | 4% |
| Cs–Cu | 4.005 | 1 | 0.0053 | 0.0119 | 0.0224 | 0.0333 | 0.0497 | 0.0661 | 34% |
| Cs–Cu | 4.013 | 1 | 0.0054 | 0.0124 | 0.0235 | 0.0348 | 0.0519 | 0.0691 | 33% |
| Cs–Cu | 4.137 | 1 | 0.0054 | 0.0121 | 0.0228 | 0.0339 | 0.0505 | 0.0672 | 32% |
| Cs–Cu | 4.201 | 1 | 0.0055 | 0.0128 | 0.0242 | 0.0359 | 0.0536 | 0.0713 | 29% |
| Cs–Ga | 4.023 | 1 | 0.0053 | 0.0118 | 0.0224 | 0.0333 | 0.0496 | 0.0661 | 34% |
| Cs–Ga | 4.078 | 1 | 0.0055 | 0.0126 | 0.0240 | 0.0356 | 0.0532 | 0.0708 | 35% |
| Cs–Ga | 4.603 | 1 | 0.0050 | 0.0108 | 0.0203 | 0.0300 | 0.0448 | 0.0596 | 34% |
| Cs–Ga | 4.621 | 1 | 0.0050 | 0.0112 | 0.0211 | 0.0313 | 0.0466 | 0.0621 | 37% |
| Cs–Cs | 3.998 | 1 | 0.0041 | 0.0098 | 0.0186 | 0.0277 | 0.0414 | 0.0551 | 41% |
| Cs–Cs | 4.026 | 1 | 0.0041 | 0.0097 | 0.0184 | 0.0274 | 0.0410 | 0.0545 | 38% |
| Cs–Cs | 4.034 | 1 | 0.0042 | 0.0101 | 0.0193 | 0.0287 | 0.0429 | 0.0571 | 39% |
| Cs–Cs | 4.038 | 1 | 0.0040 | 0.0094 | 0.0179 | 0.0266 | 0.0397 | 0.0529 | 36% |
| Cs–Cs | 4.046 | 1 | 0.0042 | 0.0101 | 0.0193 | 0.0288 | 0.0430 | 0.0572 | 37% |
| Cs–Cs | 4.058 | 1 | 0.0042 | 0.0102 | 0.0195 | 0.0290 | 0.0433 | 0.0576 | 38% |
| Cs–Cs | 4.091 | 1 | 0.0044 | 0.0108 | 0.0207 | 0.0308 | 0.0460 | 0.0612 | 36% |
| Cs–Cs | 4.115 | 1 | 0.0041 | 0.0098 | 0.0188 | 0.0279 | 0.0417 | 0.0556 | 34% |
| Cs–Cs | 4.141 | 1 | 0.0040 | 0.0093 | 0.0177 | 0.0263 | 0.0393 | 0.0524 | 35% |
| Cs–Cs | 4.143 | 1 | 0.0045 | 0.0115 | 0.0220 | 0.0328 | 0.0491 | 0.0653 | 35% |
| Cs–Cs | 4.154 | 1 | 0.0042 | 0.0101 | 0.0193 | 0.0287 | 0.0429 | 0.0571 | 35% |
| Cs–Cs | 4.164 | 1 | 0.0041 | 0.0096 | 0.0183 | 0.0271 | 0.0405 | 0.0539 | 35% |
| Cs–Cs | 4.201 | 1 | 0.0041 | 0.0100 | 0.0191 | 0.0285 | 0.0425 | 0.0566 | 33% |
| Cs–Cs | 4.204 | 1 | 0.0041 | 0.0098 | 0.0187 | 0.0278 | 0.0416 | 0.0554 | 34% |
| Cs–Cs | 4.215 | 1 | 0.0042 | 0.0102 | 0.0196 | 0.0291 | 0.0435 | 0.0580 | 32% |
| Cs–Cs | 4.232 | 1 | 0.0041 | 0.0100 | 0.0192 | 0.0285 | 0.0426 | 0.0568 | 30% |

Where a shell is narrow, a measurement sees its thermal σ² and the static variance of its lengths added together. By kind, and split at any gap of over 0.2 Å, these are:

| Pair | Contacts in the primitive cell | Mean length (Å) | Static variance (Å²) | Thermal σ² at 20 K (Å²) | At 300 K | Range of lengths (Å) | Range of σ² at 300 K |
| --- | --- | --- | --- | --- | --- | --- | --- |
| Li–Cl from 2.32 Å | 3 | 2.359 | 0.0027 | 0.0090 | 0.0163 | 2.317 to 2.432 | 0.0130 to 0.0220 |
| Li–Cl from 2.73 Å | 1 | 2.726 | 0.0000 | 0.0232 | 0.0999 | 2.726 to 2.726 | 0.0999 to 0.0999 |
| Cs–Li from 4.04 Å | 2 | 4.096 | 0.0027 | 0.0127 | 0.0427 | 4.044 to 4.148 | 0.0391 to 0.0462 |
| Cs–Li from 4.58 Å | 2 | 4.613 | 0.0012 | 0.0147 | 0.0552 | 4.579 to 4.647 | 0.0548 to 0.0557 |
| Na–Cl | 44 | 2.792 | 0.0053 | 0.0076 | 0.0235 | 2.684 to 2.988 | 0.0154 to 0.0515 |
| Cu–Cl | 3 | 2.294 | 0.0044 | 0.0036 | 0.0095 | 2.236 to 2.386 | 0.0057 to 0.0156 |
| Ga–Cl from 2.65 Å | 2 | 2.658 | 0.0001 | 0.0053 | 0.0193 | 2.647 to 2.669 | 0.0190 to 0.0195 |
| Ga–Cl from 2.90 Å | 2 | 2.917 | 0.0003 | 0.0072 | 0.0373 | 2.900 to 2.933 | 0.0365 to 0.0381 |
| Ga–Cl from 3.37 Å | 1 | 3.373 | 0.0000 | 0.0065 | 0.0291 | 3.373 to 3.373 | 0.0291 to 0.0291 |
| Ag–Cl | 5 | 2.740 | 0.0101 | 0.0057 | 0.0276 | 2.574 to 2.824 | 0.0115 to 0.0443 |
| Cs–Cl | 64 | 3.500 | 0.0098 | 0.0058 | 0.0277 | 3.346 to 3.860 | 0.0169 to 0.0533 |
| Cs–Cu | 4 | 4.089 | 0.0069 | 0.0054 | 0.0345 | 4.005 to 4.201 | 0.0333 to 0.0359 |
| Cs–Ga from 4.02 Å | 2 | 4.050 | 0.0008 | 0.0054 | 0.0344 | 4.023 to 4.078 | 0.0333 to 0.0356 |
| Cs–Ga from 4.60 Å | 2 | 4.612 | 0.0001 | 0.0050 | 0.0306 | 4.603 to 4.621 | 0.0300 to 0.0313 |
| Cs–Cs | 16 | 4.116 | 0.0054 | 0.0042 | 0.0285 | 3.998 to 4.232 | 0.0263 to 0.0328 |

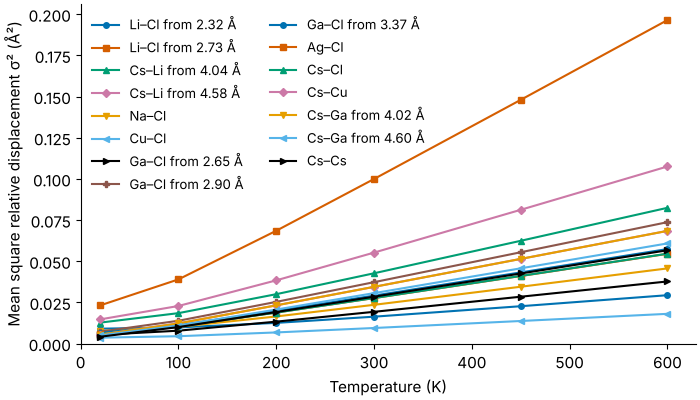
The mean σ² of each kind of near contact in S227. A stiff bond has a small value that rises slowly.

#### Pair distribution

Every pair within 13.5 Å adds a Gaussian of variance σ² at its distance. With ρᵢⱼ(r) the pairs of two elements per Å and per atom, each counted from both of its atoms, ρ the atoms per Å³ and w an element's weight, G(r) = Σ wᵢ·wⱼ·ρᵢⱼ(r)/(⟨w⟩²·r) − 4πr·ρ. Here ρ = 1/27.805. For X-rays w is taken as the atomic number, and for neutrons it is the natural element's scattering length in pymatgen's table. That length is negative for Li, whose pairs with the other elements give negative peaks. At 300 K, in 1/Å²:

| r (Å) | X-rays | neutrons |
| --- | --- | --- |
| 1.20 | −0.54 | −0.54 |
| 1.30 | −0.59 | −0.59 |
| 1.40 | −0.63 | −0.63 |
| 1.50 | −0.68 | −0.68 |
| 1.60 | −0.72 | −0.72 |
| 1.70 | −0.77 | −0.77 |
| 1.80 | −0.81 | −0.81 |
| 1.90 | −0.86 | −0.86 |
| 2.00 | −0.90 | −0.90 |
| 2.10 | −0.91 | −0.89 |
| 2.20 | −0.80 | −0.72 |
| 2.30 | −0.82 | −0.75 |
| 2.40 | −0.88 | −0.85 |
| 2.50 | −0.74 | −0.58 |
| 2.60 | −0.46 | −0.01 |
| 2.70 | −0.27 | 0.46 |
| 2.80 | −0.35 | 0.40 |
| 2.90 | −0.65 | −0.13 |
| 3.00 | −0.92 | −0.66 |
| 3.10 | −0.93 | −0.88 |
| 3.20 | −0.41 | −0.63 |
| 3.30 | 0.64 | 0.06 |
| 3.40 | 1.64 | 0.82 |
| 3.50 | 1.82 | 1.20 |
| 3.60 | 1.24 | 1.21 |
| 3.70 | 0.64 | 1.25 |
| 3.80 | 0.61 | 1.52 |
| 3.90 | 1.13 | 1.79 |
| 4.00 | 1.77 | 1.71 |
| 4.10 | 2.04 | 1.24 |
| 4.20 | 1.72 | 0.64 |
| 4.30 | 1.02 | 0.10 |
| 4.40 | 0.27 | −0.34 |
| 4.50 | −0.31 | −0.66 |
| 4.60 | −0.73 | −0.86 |
| 4.70 | −1.03 | −0.95 |
| 4.80 | −1.27 | −1.01 |
| 4.90 | −1.44 | −1.09 |
| 5.00 | −1.55 | −1.17 |
| 5.10 | −1.58 | −1.21 |
| 5.20 | −1.47 | −1.10 |
| 5.30 | −1.16 | −0.75 |
| 5.40 | −0.67 | −0.20 |
| 5.50 | −0.12 | 0.33 |
| 5.60 | 0.32 | 0.63 |
| 5.70 | 0.56 | 0.61 |
| 5.80 | 0.57 | 0.36 |
| 5.90 | 0.37 | 0.06 |
| 6.00 | 0.04 | −0.17 |
| 6.10 | −0.29 | −0.31 |
| 6.20 | −0.49 | −0.38 |
| 6.30 | −0.42 | −0.34 |
| 6.40 | 0.00 | −0.08 |
| 6.50 | 0.70 | 0.37 |
| 6.60 | 1.46 | 0.88 |
| 6.70 | 2.08 | 1.29 |
| 6.80 | 2.40 | 1.54 |
| 6.90 | 2.29 | 1.54 |
| 7.00 | 1.72 | 1.25 |
| 7.10 | 0.89 | 0.71 |
| 7.20 | 0.07 | 0.11 |
| 7.30 | −0.55 | −0.38 |
| 7.40 | −1.00 | −0.71 |
| 7.50 | −1.33 | −0.88 |
| 7.60 | −1.56 | −0.94 |
| 7.70 | −1.69 | −0.93 |
| 7.80 | −1.72 | −0.92 |
| 7.90 | −1.65 | −0.93 |
| 8.00 | −1.48 | −0.92 |

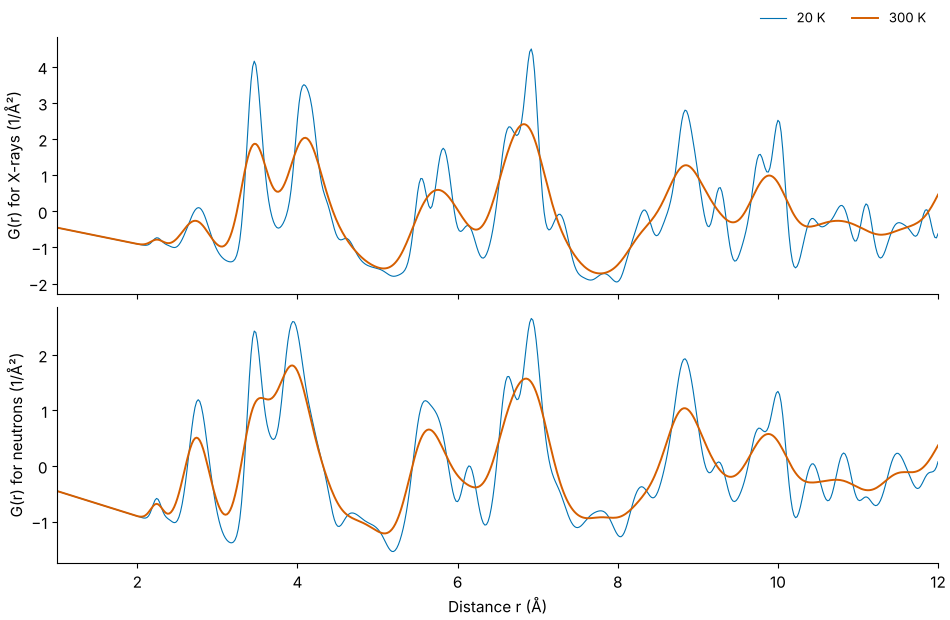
The reduced pair distribution function of S227 at 20 and 300 K, weighted for X-rays and for neutrons. The peaks' widths come from harmonic vibration alone, with no instrument's blur.

#### Kinetic energies and isotopes

An atom's kinetic energy K is half of its share of every mode's energy, and its mean force constant is its mass times its mean square angular frequency. K exceeds the classical 3kT/2 by an amount that, when hot, goes as the force constant over the mass, so among one element's sites the stiffest draws the heavy isotopes most. Modes too soft to count elsewhere are given their classical energy here. For a nominal isotope one unit heavier than the element's mean mass m, whether or not it has one, ln β = (K/kT − 3/2)/(m + 1), to first order in the mass. For the first site below at 300 K that is (45.413/25.852 − 1.5)/(6.94 + 1) = 32.32×10⁻³. Between two phases at equilibrium the difference of their 1000 ln β is the vibrational part of the fractionation, per thousand. In the heaviest elements the nucleus's size matters more.

| Element | Atoms | Nearest neighbour (Å) | K at 20 K (meV) | K at 300 K | K at 600 K | Force constant (N/m) | 1000 ln β at 300 K | At 600 K |
| --- | --- | --- | --- | --- | --- | --- | --- | --- |
| Li | 1 | 2.317 | 26.337 | 45.413 | 80.993 | 38 | 32.32 | 8.37 |
| Na | 1 | 2.684 | 14.761 | 40.890 | 78.624 | 39 | 3.40 | 0.86 |
| Na | 1 | 2.718 | 15.116 | 40.879 | 78.617 | 39 | 3.39 | 0.86 |
| Na | 1 | 2.728 | 13.411 | 40.487 | 78.418 | 32 | 2.76 | 0.70 |
| Na | 1 | 2.727 | 14.436 | 40.718 | 78.536 | 36 | 3.13 | 0.79 |
| Na | 1 | 2.759 | 14.597 | 40.731 | 78.542 | 36 | 3.15 | 0.79 |
| Na | 1 | 2.721 | 14.132 | 40.655 | 78.503 | 35 | 3.03 | 0.76 |
| Na | 1 | 2.756 | 13.366 | 40.412 | 78.380 | 30 | 2.64 | 0.66 |
| Na | 1 | 2.734 | 14.020 | 40.622 | 78.487 | 34 | 2.97 | 0.75 |
| Cl | 1 | 2.432 | 11.652 | 40.073 | 78.209 | 37 | 1.37 | 0.35 |
| Cl | 1 | 2.756 | 11.168 | 39.915 | 78.128 | 32 | 1.21 | 0.30 |
| Cl | 1 | 2.574 | 12.162 | 40.165 | 78.254 | 39 | 1.47 | 0.37 |
| Cl | 1 | 2.684 | 12.567 | 40.284 | 78.315 | 43 | 1.60 | 0.40 |
| Cl | 1 | 2.259 | 13.934 | 40.712 | 78.535 | 55 | 2.05 | 0.52 |
| Cl | 1 | 2.317 | 11.954 | 40.245 | 78.299 | 42 | 1.56 | 0.39 |
| Cl | 1 | 2.736 | 11.471 | 39.979 | 78.160 | 34 | 1.27 | 0.32 |
| Cl | 1 | 2.327 | 11.022 | 39.981 | 78.164 | 34 | 1.28 | 0.32 |
| Cl | 1 | 2.730 | 12.557 | 40.246 | 78.295 | 42 | 1.56 | 0.39 |
| Cl | 1 | 2.729 | 13.006 | 40.363 | 78.355 | 45 | 1.68 | 0.42 |
| Cl | 1 | 2.669 | 11.823 | 40.162 | 78.254 | 39 | 1.47 | 0.37 |
| Cl | 1 | 2.796 | 10.888 | 39.855 | 78.097 | 30 | 1.14 | 0.29 |
| Cl | 1 | 2.721 | 11.488 | 39.985 | 78.163 | 34 | 1.28 | 0.32 |
| Cl | 1 | 2.685 | 12.562 | 40.260 | 78.303 | 42 | 1.57 | 0.40 |
| Cl | 1 | 2.236 | 14.183 | 40.855 | 78.609 | 59 | 2.20 | 0.56 |
| Cl | 1 | 2.671 | 13.236 | 40.472 | 78.411 | 48 | 1.80 | 0.45 |
| Cl | 1 | 2.647 | 11.145 | 39.954 | 78.148 | 33 | 1.25 | 0.31 |
| Cl | 1 | 2.386 | 13.074 | 40.404 | 78.376 | 46 | 1.73 | 0.44 |
| Cl | 1 | 2.728 | 12.684 | 40.275 | 78.310 | 42 | 1.59 | 0.40 |
| Cl | 1 | 2.734 | 12.946 | 40.347 | 78.347 | 45 | 1.67 | 0.42 |
| Cu | 1 | 2.236 | 9.718 | 40.015 | 78.185 | 64 | 0.74 | 0.19 |
| Ga | 1 | 2.647 | 8.386 | 39.519 | 77.929 | 41 | 0.41 | 0.10 |
| Ag | 1 | 2.574 | 5.928 | 39.162 | 77.749 | 33 | 0.14 | 0.03 |
| Cs | 1 | 3.346 | 6.031 | 39.117 | 77.726 | 36 | 0.10 | 0.02 |
| Cs | 1 | 3.432 | 5.884 | 39.095 | 77.715 | 33 | 0.09 | 0.02 |
| Cs | 1 | 3.426 | 5.862 | 39.095 | 77.715 | 33 | 0.09 | 0.02 |
| Cs | 1 | 3.372 | 5.874 | 39.093 | 77.714 | 33 | 0.09 | 0.02 |
| Cs | 1 | 3.385 | 5.802 | 39.088 | 77.711 | 33 | 0.09 | 0.02 |
| Cs | 1 | 3.423 | 5.649 | 39.067 | 77.701 | 31 | 0.08 | 0.02 |
| Cs | 1 | 3.404 | 6.066 | 39.117 | 77.726 | 36 | 0.10 | 0.02 |
| Cs | 1 | 3.392 | 6.158 | 39.130 | 77.732 | 37 | 0.10 | 0.03 |

### Limits

As a test, six supercells were drawn from the harmonic phonons' own distribution of displacements, with zero-point motion. This is the rms force that the harmonic constants miss in them, as a share of the whole, at the first of 100, 300 and 600 K where it passes 40%. The test's supercell is smaller than the phonons', and has harmonic constants of its own. A large share need not shift an element's mean frequency much.

| T (K) | All atoms of S227 | Li | Na | Cl | Cu | Ga | Ag | Cs |
| --- | --- | --- | --- | --- | --- | --- | --- | --- |
| 300 | 46% | 54% | 41% | 45% | 55% | 54% | 72% | 34% |

The motion is harmonic, so the peaks are symmetric. These values have no error bar of their own. In S227 46% of the rms force at 300 K isn't harmonic, so its values at that temperature and above are rough. No separate long-range electric term is added to the phonons, so the splitting of longitudinal from transverse optical modes is missing at Γ and rough near it.

## Optical properties of Cs8Na8LiGaCuAgCl20 in polymorph S227

It is one ordered structure, in space group P1.

#### Set-up

The cell has 40 atoms, and these vectors in Å, which fix the axes x, y and z and all fractional coordinates: a₁ = (10.0104, -0.0051, 0.0028); a₂ = (-3.9043, 9.2588, -0.0002); a₃ = (-1.7137, -2.1921, 11.9877). The ground state is that of r²SCAN+rVV10 in VASP, at 600 eV on a 2×2×2 mesh, with 314 valence electrons.

```
       N       E                     dE             d eps       ncg     rms          rms(c)
DAV:   1    -0.474046066400E+03   -0.47405E+03   -0.95759E+00  4024   0.134E+01    0.613E+00
DAV:   2    -0.473954981437E+03    0.91085E-01   -0.22708E+00  4776   0.103E+01    0.411E+00
DAV:   3    -0.473921821477E+03    0.33160E-01   -0.52511E-01  5008   0.350E+00    0.305E+00
DAV:   4    -0.473907472146E+03    0.14349E-01   -0.69157E-02  4732   0.870E-01    0.200E+00
DAV:   5    -0.473900469278E+03    0.70029E-02   -0.34538E-02  5440   0.817E-01    0.147E+00
DAV:   6    -0.473900321814E+03    0.14746E-03   -0.84016E-03  4996   0.235E-01    0.134E+00
DAV:   7    -0.473898682472E+03    0.16393E-02   -0.12671E-02  4688   0.518E-01    0.114E+00
DAV:   8    -0.473898846615E+03   -0.16414E-03   -0.58177E-03  4204   0.257E-01    0.127E+00
DAV:   9    -0.473897876000E+03    0.97062E-03   -0.69285E-03  4232   0.293E-01    0.596E-01
DAV:  10    -0.473897807817E+03    0.68182E-04   -0.79344E-04  5004   0.691E-02    0.608E-01
DAV:  11    -0.473897674773E+03    0.13304E-03   -0.22356E-04  4688   0.420E-02    0.423E-01
DAV:  12    -0.473897642537E+03    0.32236E-04   -0.68666E-05  3780   0.282E-02    0.328E-01
DAV:  13    -0.473897569678E+03    0.72859E-04   -0.92186E-06  2672   0.181E-02    0.166E-01
DAV:  14    -0.473897532675E+03    0.37004E-04   -0.10486E-05  2784   0.169E-02    0.676E-02
DAV:  15    -0.473897528101E+03    0.45734E-05   -0.45986E-06  2568   0.102E-02
   1 F= -.47389753E+03 E0= -.47389753E+03  d E =-.141922E-77
```

Its density was then held while many empty bands were found on other meshes. ε₂ is the sum of the squared dipoles of all the vertical transitions at each energy, integrated by tetrahedra, and ε₁ follows from it by the Kramers–Kronig relation. This treats electrons and holes as independent, so it has no excitons, no local fields and no transitions that need a phonon. These are the optical run's main settings.

```
ENCUT = 600
NBANDS = 466
ISMEAR = -5
SIGMA = 0.03
METAGGA = R2SCAN
LUSE_VDW = True
BPARAM = 11.95
CPARAM = 0.0093
ICHARG = 11
LOPTICS = True
OMEGAMAX = 120
NEDOS = 12001
CSHIFT = 1e-06
```

#### Convergence

On the 2×2×2 mesh VASP's real part begins with the static tensor:

```
  frequency dependent      REAL DIELECTRIC FUNCTION (independent particle, no local field effects) density-density
     E(ev)        X           Y           Z          XY          YZ          ZX
    0.000000    2.942027    2.958812    2.966656    0.022814   -0.004487    0.012232
```

On the 3×3×2 mesh VASP's real part begins with the static tensor:

```
  frequency dependent      REAL DIELECTRIC FUNCTION (independent particle, no local field effects) density-density
     E(ev)        X           Y           Z          XY          YZ          ZX
    0.000000    2.946116    2.964120    2.973054    0.023589   -0.004323    0.013105
```

| Mesh | Distinct points | Bands | Complete to (eV) | Least direct gap (eV) | ε₁(0) along x | Along y | Along z | Mean |
| --- | --- | --- | --- | --- | --- | --- | --- | --- |
| 2×2×2 | 8 | 480 | 21.07 | 2.866 | 2.942 | 2.959 | 2.967 | 2.956 |
| 3×3×2 | 10 | 480 | 21.08 | 2.866 | 2.946 | 2.964 | 2.973 | 2.961 |

A run is complete up to its top band's lowest level, measured from the valence top. VASP rounds the number of bands up to suit its processors, so two meshes can have unlike numbers. The finer mesh is the one used from here on. As a check, the static limit was also summed directly from the dipoles at the mesh's points, as ε = 1 + (8π e²/V) Σ w r²/ΔE, where r² is the squared dipole as a mean over x, y and z, with e² = 14.400 eV Å, V = 1110.89 Å³ and w each point's weight with its spins. That gives 2.956, against 2.961 from VASP. Up to 19 eV, where both runs are complete, this sum is 2.876 on the coarser mesh and 2.876 on the finer. The table shows how this sum and the oscillator strengths build up with the transitions' energy.

| Up to (eV) | ε₁(0) so far | Electrons' worth of strength |
| --- | --- | --- |
| 3 | 1.000 | 0.00 |
| 4 | 1.007 | 0.08 |
| 5 | 1.088 | 1.46 |
| 6 | 1.176 | 3.53 |
| 7 | 1.306 | 8.05 |
| 8 | 1.502 | 16.99 |
| 9 | 1.729 | 30.22 |
| 10 | 1.946 | 46.04 |
| 12 | 2.280 | 78.06 |
| 14 | 2.541 | 113.62 |
| 16 | 2.753 | 151.88 |
| 18 | 2.845 | 173.05 |
| 20 | 2.899 | 188.59 |
| 22 | 2.927 | 198.45 |
| 24 | 2.941 | 204.07 |
| 26 | 2.945 | 206.42 |
| 28 | 2.949 | 208.28 |
| 30 | 2.950 | 209.54 |
| all | 2.956 | 216.09 |

A complete set of bands would give about the cell's 314 electrons, so 98 are missing, all in transitions above 21.08 eV. One electron's strength at the energy ΔE adds (4π e² ħ²/mV)/ΔE² = 1.24 eV²/ΔE² to the static permittivity. So the permittivity here is too low, by at most 98 × 1.24/21.08² = 0.27, and by less as far as those transitions lie higher.

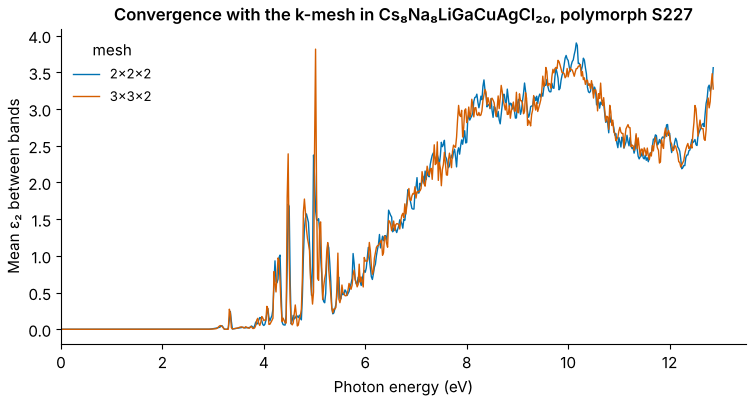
The mean ε₂ of transitions between bands on each k-mesh, as calculated, with no shift and no further smoothing.

#### The gap

The band edges were sought on the finer mesh and in a further run at the held density, at Γ and at the band edges' own points. These are VASP's levels in eV round the gap, where the edges and the least direct gap lie.

```
 k-point     2 :       0.0000    0.3333    0.0000
  band No.  band energies     occupation
    156       1.7775      2.00000
    157       2.1999      2.00000
    158       5.2652      0.00000
    159       5.5383      0.00000
 k-point     1 :       0.0000    0.0000    0.0000
  band No.  band energies     occupation
    156       1.7764      2.00000
    157       2.1977      2.00000
    158       5.0637      0.00000
    159       5.5397      0.00000
```

So r²SCAN+rVV10 has the valence top at (0, 0.333, 0) and the conduction bottom at Γ, and its gap is 5.0637 − 2.1999 = 2.864 eV. The least direct gap is 2.866 eV, at Γ.

A semilocal functional tends to make gaps too narrow, so the levels were calculated again in the hybrid HSE06. A gap needs fewer k-points than a spectrum does. It was run at 500 eV on a 2×2×2 mesh, with the band edges' own points added at no weight where the mesh lacks them. r²SCAN was run first with the same settings and no rVV10, to give the starting orbitals and a gap to compare with.

```
 k-point     6 :       0.5000    0.0000    0.5000
  band No.  band energies     occupation
    156       1.8119      2.00000
    157       2.2352      2.00000
    158       5.4805      0.00000
    159       5.5851      0.00000
 k-point     1 :       0.0000    0.0000    0.0000
  band No.  band energies     occupation
    156       1.8115      2.00000
    157       2.2318      2.00000
    158       5.1499      0.00000
    159       5.5970      0.00000
```

Its gap is 5.1499 − 2.2352 = 2.915 eV, and its least direct gap among these few points 2.918 eV. The hybrid then took these settings and cycles.

```
ENCUT = 500
NBANDS = 184
GGA = PE
LHFCALC = True
HFSCREEN = 0.20787
PRECFOCK = Fast
```

```
       N       E                     dE             d eps       ncg     rms          rms(c)
DAV:   1    -0.165306026367E+03   -0.16531E+03   -0.43314E+00  4176   0.107E+01    0.336E+01
DAV:   2    -0.165350536657E+03   -0.44510E-01   -0.46638E-01  4448   0.333E+00    0.284E+01
DAV:   3    -0.165345991260E+03    0.45454E-02   -0.46511E-02  5336   0.973E-01    0.228E+01
DAV:   4    -0.165343818847E+03    0.21724E-02   -0.92133E-03  4232   0.451E-01    0.174E+01
DAV:   5    -0.165343167456E+03    0.65139E-03   -0.22321E-03  2824   0.266E-01    0.133E+01
DAV:   6    -0.165343110126E+03    0.57330E-04   -0.18370E-03  2768   0.157E-01    0.102E+01
DAV:   7    -0.165343178825E+03   -0.68698E-04   -0.60048E-04  2144   0.109E-01
   1 F= -.16534318E+03 E0= -.16534318E+03  d E =-.120098E-76
```

These are its levels at every point that was run.

```
 k-point     1 :       0.0000    0.0000    0.0000
  band No.  band energies     occupation
    156       0.7040      2.00000
    157       1.1260      2.00000
    158       5.3603      0.00000
    159       5.8335      0.00000
 k-point     2 :       0.5000    0.0000    0.0000
  band No.  band energies     occupation
    156       0.7492      2.00000
    157       1.1275      2.00000
    158       5.6959      0.00000
    159       5.8454      0.00000
 k-point     3 :       0.0000    0.5000    0.0000
  band No.  band energies     occupation
    156       0.7430      2.00000
    157       1.1311      2.00000
    158       5.6529      0.00000
    159       5.8719      0.00000
 k-point     4 :       0.5000    0.5000    0.0000
  band No.  band energies     occupation
    156       0.7508      2.00000
    157       1.1252      2.00000
    158       5.6362      0.00000
    159       5.9190      0.00000
 k-point     5 :       0.0000    0.0000    0.5000
  band No.  band energies     occupation
    156       0.7243      2.00000
    157       1.1196      2.00000
    158       5.5137      0.00000
    159       5.8591      0.00000
 k-point     6 :       0.5000    0.0000    0.5000
  band No.  band energies     occupation
    156       0.7482      2.00000
    157       1.1300      2.00000
    158       5.7251      0.00000
    159       5.8537      0.00000
 k-point     7 :       0.0000    0.5000    0.5000
  band No.  band energies     occupation
    156       0.7521      2.00000
    157       1.1273      2.00000
    158       5.7204      0.00000
    159       5.8260      0.00000
 k-point     8 :       0.5000    0.5000    0.5000
  band No.  band energies     occupation
    156       0.7545      2.00000
    157       1.1233      2.00000
    158       5.6676      0.00000
    159       5.9129      0.00000
 k-point     9 :       0.0000    0.3333    0.0000
  band No.  band energies     occupation
    156       0.7349      2.00000
    157       1.1300      2.00000
    158       5.5748      0.00000
    159       5.8456      0.00000
```

The valence top lies at (0, 0.5, 0) and the conduction bottom at Γ, so the gap is 5.3603 − 1.1311 = 4.229 eV. Among these points the least direct gap is 4.234 eV, at Γ. At the same settings the hybrid thus changes the gap by +1.314 eV. Those settings, with no rVV10, a lower cutoff and fewer points, take the gap from r²SCAN+rVV10's 2.864 to 2.915 eV, which no error bar here covers. Against the gap of the spectrum's own bands, HSE06's lies 4.2292 − 2.8638 = 1.3654 eV higher. Moving all their empty levels up by that puts their least direct gap at 2.866 + 1.365 = 4.23 eV.

For an error bar both were run again on a 2×2×1 mesh. First r²SCAN, then HSE06:

```
 k-point     3 :       0.0000    0.5000    0.0000
  band No.  band energies     occupation
    156       1.8125      2.00000
    157       2.2340      2.00000
    158       5.4174      0.00000
    159       5.6093      0.00000
 k-point     1 :       0.0000    0.0000    0.0000
  band No.  band energies     occupation
    156       1.8109      2.00000
    157       2.2313      2.00000
    158       5.1500      0.00000
    159       5.5961      0.00000
```

```
 k-point     3 :       0.0000    0.5000    0.0000
  band No.  band energies     occupation
    156       0.7416      2.00000
    157       1.1296      2.00000
    158       5.6528      0.00000
    159       5.8715      0.00000
 k-point     1 :       0.0000    0.0000    0.0000
  band No.  band energies     occupation
    156       0.7025      2.00000
    157       1.1245      2.00000
    158       5.3608      0.00000
    159       5.8328      0.00000
```

Here the gaps are 5.1500 − 2.2340 = 2.916 eV and 5.3608 − 1.1296 = 4.231 eV, so the hybrid's change is +1.315 eV. HSE06's gaps on the two meshes differ by |4.2292 − 4.2312| = 0.0020 eV.

Spin–orbit coupling was left out, since no p, d or f shell of arsenic or a heavier element makes up 5% of either band edge.

#### Which transitions are allowed

A transition's oscillator strength along an axis is f = ΔE |r|² / (ħ²/2m), with r the dipole between its two states, read from VASP's file WAVEDER. It is added up over degenerate levels, for one spin. ħ²/2m is 3.810 eV Å². Here and below, physical constants are CODATA's. V1 is the highest filled band and C1 the lowest empty one. Here a transition counts as allowed if f reaches 0.05 along some axis, as forbidden if it stays under 0.001, and as weak in between. These are the lowest at the points of the further run, among those from at most the 11 highest filled bands to at most the 7 lowest empty ones, with r²SCAN+rVV10's own energies.

At Γ:

| ΔE (eV) | From | To | r² along x, y, z (Å²) | f along x | f along y | f along z | Kind |
| --- | --- | --- | --- | --- | --- | --- | --- |
| 2.866 | V1 (Cu d 87% and Cl p 10%) | C1 (Cl s 23%, Ag s 19%, Cl p 14% and Cs s 12%) | 0.0006, 0.0004, 0.0115 | 0.0004 | 0.0003 | 0.0086 | weak |
| 3.287 | V2 (Cu d 92%) | C1 (Cl s 23%, Ag s 19%, Cl p 14% and Cs s 12%) | 0.0083, 0.0209, 0.0002 | 0.0072 | 0.0180 | 0.0001 | weak |
| 3.342 | V1 (Cu d 87% and Cl p 10%) | C2 (Ga p 31%, Ga s 24% and Cl p 19%) | 0.0157, 0.0077, 0.0236 | 0.0137 | 0.0068 | 0.0207 | weak |
| 3.604 | V3 (Cu d 96%) | C1 (Cl s 23%, Ag s 19%, Cl p 14% and Cs s 12%) | 0.0007, 0.0001, 0.0013 | 0.0007 | 0.0001 | 0.0012 | weak |
| 3.610 | V4 (Cu d 95%) | C1 (Cl s 23%, Ag s 19%, Cl p 14% and Cs s 12%) | 0.0009, 0.0013, 0.0006 | 0.0008 | 0.0012 | 0.0005 | weak |
| 3.743 | V5 (Cu d 94%) | C1 (Cl s 23%, Ag s 19%, Cl p 14% and Cs s 12%) | 0.0002, 0.0001, 0.0009 | 0.0002 | 0.0001 | 0.0009 | forbidden |
| 3.763 | V2 (Cu d 92%) | C2 (Ga p 31%, Ga s 24% and Cl p 19%) | 0.0021, 0.0007, 0.0003 | 0.0021 | 0.0007 | 0.0003 | weak |
| 3.782 | V1 (Cu d 87% and Cl p 10%) | C3 (Ga p 47%, Cl p 22% and Cs d 14%) | 0.0011, 0.0012, 0.0004 | 0.0011 | 0.0012 | 0.0004 | weak |
| 3.917 | V1 (Cu d 87% and Cl p 10%) | C4 (Ga p 37%, Cs d 23% and Cl p 17%) | 0.0012, 0.0000, 0.0001 | 0.0012 | 0.0000 | 0.0001 | weak |
| 3.978 | V1 (Cu d 87% and Cl p 10%) | C5 (Cs d 29%, Cl p 22%, Cu p 10% and Ag s 10%) | 0.0051, 0.0011, 0.0016 | 0.0053 | 0.0012 | 0.0017 | weak |
| 4.052 | V6 (Ga s 51% and Cl p 39%) | C1 (Cl s 23%, Ag s 19%, Cl p 14% and Cs s 12%) | 0.0170, 0.0059, 0.0067 | 0.0180 | 0.0063 | 0.0071 | weak |
| 4.080 | V3 (Cu d 96%) | C2 (Ga p 31%, Ga s 24% and Cl p 19%) | 0.0004, 0.0027, 0.0025 | 0.0005 | 0.0029 | 0.0026 | weak |

At (0, 0.333, 0):

| ΔE (eV) | From | To | r² along x, y, z (Å²) | f along x | f along y | f along z | Kind |
| --- | --- | --- | --- | --- | --- | --- | --- |
| 3.065 | V1 (Cu d 87% and Cl p 10%) | C1 (Cl p 20%, Cl s 19% and Ag s 19%) | 0.0019, 0.0014, 0.0019 | 0.0015 | 0.0011 | 0.0015 | weak |
| 3.338 | V1 (Cu d 87% and Cl p 10%) | C2 (Ga p 29%, Ga s 21% and Cl p 20%) | 0.0224, 0.0121, 0.0201 | 0.0197 | 0.0106 | 0.0176 | weak |
| 3.488 | V2 (Cu d 92%) | C1 (Cl p 20%, Cl s 19% and Ag s 19%) | 0.0050, 0.0071, 0.0001 | 0.0046 | 0.0065 | 0.0001 | weak |
| 3.674 | V1 (Cu d 87% and Cl p 10%) | C3 (Ga p 37%, Cl p 20% and Cs d 11%) | 0.0035, 0.0006, 0.0062 | 0.0034 | 0.0006 | 0.0060 | weak |
| 3.761 | V2 (Cu d 92%) | C2 (Ga p 29%, Ga s 21% and Cl p 20%) | 0.0013, 0.0009, 0.0001 | 0.0013 | 0.0009 | 0.0001 | weak |
| 3.806 | V3 (Cu d 96%) | C1 (Cl p 20%, Cl s 19% and Ag s 19%) | 0.0028, 0.0011, 0.0012 | 0.0028 | 0.0011 | 0.0012 | weak |
| 3.813 | V4 (Cu d 95%) | C1 (Cl p 20%, Cl s 19% and Ag s 19%) | 0.0005, 0.0015, 0.0002 | 0.0005 | 0.0015 | 0.0002 | weak |
| 3.882 | V1 (Cu d 87% and Cl p 10%) | C4 (Cl p 21%, Ga p 18%, Cs d 15% and Cl s 10%) | 0.0016, 0.0018, 0.0074 | 0.0016 | 0.0018 | 0.0075 | weak |
| 3.945 | V5 (Cu d 95%) | C1 (Cl p 20%, Cl s 19% and Ag s 19%) | 0.0025, 0.0000, 0.0013 | 0.0026 | 0.0000 | 0.0014 | weak |
| 3.954 | V1 (Cu d 87% and Cl p 10%) | C5 (Ga p 22%, Cl p 21% and Cs d 14%) | 0.0013, 0.0002, 0.0127 | 0.0013 | 0.0002 | 0.0132 | weak |
| 4.079 | V3 (Cu d 96%) | C2 (Ga p 29%, Ga s 21% and Cl p 20%) | 0.0003, 0.0035, 0.0058 | 0.0003 | 0.0037 | 0.0063 | weak |
| 4.086 | V4 (Cu d 95%) | C2 (Ga p 29%, Ga s 21% and Cl p 20%) | 0.0053, 0.0031, 0.0048 | 0.0056 | 0.0033 | 0.0052 | weak |

The lowest transition, at Γ, goes from Cu d 87% and Cl p 10% to Cl s 23%, Ag s 19%, Cl p 14% and Cs s 12%. It is weak, with f = 0.009 along z. The lowest allowed one at the points listed lies 1.287 eV higher, at Γ.

#### The spectrum

These are rows of VASP's imaginary part, every 0.1 eV and then every 0.5, on the 3×3×2 mesh, from just under the gap, before any shift.

```
  frequency dependent IMAGINARY DIELECTRIC FUNCTION (independent particle, no local field effects) density-density
     E(ev)      X         Y         Z        XY        YZ        ZX
    2.600000    0.000000    0.000000    0.000000    0.000000    0.000000    0.000000
    2.700000    0.000000    0.000000    0.000000    0.000000    0.000000    0.000000
    2.800000    0.000000    0.000000    0.000000    0.000000    0.000000    0.000000
    2.900000    0.000232    0.000154    0.000354   -0.000072   -0.000069    0.000066
    3.000000    0.003589    0.002390    0.005461   -0.001112   -0.001066    0.001012
    3.100000    0.044301    0.023596    0.017565   -0.021078   -0.009521    0.012595
    3.200000    0.032616    0.015754    0.010200   -0.017941   -0.008749    0.013786
    3.300000    0.000074    0.000157    0.000003    0.000106    0.000015    0.000010
    3.400000    0.005777    0.012276    0.000232    0.008305    0.001177    0.000817
    3.500000    0.020432    0.039191    0.001146    0.027748    0.004137    0.003097
    3.600000    0.020255    0.033437    0.001846    0.025072    0.004709    0.003912
    3.700000    0.008023    0.009924    0.029691    0.004247   -0.000479    0.000130
    3.800000    0.012243    0.009376    0.011111   -0.005851    0.000538   -0.001597
    3.900000    0.061920    0.049994    0.086330   -0.015220   -0.010045    0.016862
    4.000000    0.207104    0.087863    0.049361   -0.131491   -0.030006    0.046715
    4.100000    0.048248    0.041472    0.068051   -0.002093   -0.003775    0.021615
    4.200000    1.753636    0.820439    0.286889   -1.063414   -0.280136    0.418743
    4.300000    1.551586    1.074296    0.252651   -0.620917   -0.189283    0.273301
    4.400000    0.097710    0.171139    0.098325    0.078342    0.023677    0.000008
    4.500000    1.833752    0.860009    0.115861   -1.076639   -0.089421    0.149010
    4.600000    0.168493    0.285534    0.208326    0.147675    0.017722   -0.049582
    4.700000    0.105337    0.155926    0.180183    0.097657    0.012596   -0.037828
    4.800000    1.474475    3.646101    0.269350    2.212900    0.143050   -0.000828
    4.900000    0.955121    2.222102    0.303002    1.271682    0.166724    0.079715
    5.000000    1.046817    0.544088    5.763435   -0.145956   -0.002226   -0.818205
    5.100000    0.632701    0.457721    3.470542   -0.044149    0.393504   -0.332695
    5.200000    0.377268    0.436541    1.182875    0.124476    0.094896   -0.285989
    5.300000    0.362822    0.428570    1.138973    0.090907    0.097294   -0.135316
    5.400000    0.236617    0.339133    0.250389    0.099715   -0.010785    0.023627
    5.500000    0.324014    0.405369    0.301535    0.077866   -0.045898    0.056722
    5.600000    0.309492    0.515755    0.546598    0.108185   -0.091367    0.036102
    5.700000    0.571194    0.557605    0.509006    0.123526    0.008045    0.037054
    5.800000    0.684943    0.736341    0.616927    0.031893   -0.026377   -0.017822
    5.900000    0.504685    0.562805    0.707794    0.074461   -0.013687   -0.004044
    6.000000    0.853143    0.866474    0.981891    0.040241    0.113557   -0.022085
    6.100000    1.214905    0.988683    1.175754    0.109965    0.044701    0.075194
    6.200000    1.020974    1.034463    0.801070   -0.126516    0.000031    0.002011
    6.300000    1.314804    1.226700    1.082806    0.024278   -0.093519    0.135036
    6.400000    1.103547    1.193528    1.622552    0.148388   -0.203391    0.147273
    6.500000    1.373859    1.503598    1.294436   -0.092570   -0.237969    0.089837
    6.600000    1.440001    1.503145    1.282813   -0.054188    0.024687    0.054756
    6.700000    1.451737    1.628972    1.413075    0.222138    0.045706   -0.171621
    6.800000    1.564304    1.784064    1.330251    0.435712    0.072058    0.078919
    6.900000    1.686550    1.857243    1.724885    0.383665   -0.090642   -0.055311
    7.000000    1.461174    1.663762    2.033904    0.135926   -0.110582    0.143497
    7.100000    1.469130    1.582510    2.671611    0.002279    0.079745    0.207640
    7.200000    1.568167    1.992610    2.520638    0.103386   -0.080548    0.206021
    7.300000    1.840280    1.818333    3.140728    0.055330   -0.148201    0.288136
    7.400000    2.028039    1.937448    2.309036   -0.011830    0.062378   -0.234115
    7.500000    2.007285    1.876090    1.883810   -0.038885    0.119019   -0.103634
    7.600000    1.899805    2.353567    2.159894    0.131866    0.225559   -0.129742
    7.700000    2.065832    2.107183    2.327373    0.078886    0.071087   -0.091521
    7.800000    2.581472    2.573166    2.671492    0.081414    0.118108   -0.005504
    7.900000    2.922806    3.166880    3.268254    0.279744    0.068878    0.207232
    8.000000    2.688010    2.710038    2.943885    0.020546   -0.099598   -0.201356
    8.100000    3.017830    3.220839    3.291076    0.250087    0.227171   -0.155517
    8.200000    2.853892    2.986573    2.745141    0.248245    0.203932   -0.057427
    8.300000    2.681222    3.141181    2.902481   -0.078111   -0.105992   -0.011699
    8.400000    3.189616    2.960969    3.134714   -0.010732   -0.145030    0.005472
    8.500000    3.458441    3.195497    2.821426    0.006156   -0.044988    0.078481
    8.600000    2.995392    3.161774    2.721595    0.048912   -0.014346   -0.121532
    8.700000    3.476243    3.713529    2.818217    0.053812    0.245509   -0.125535
    8.800000    2.862546    3.128578    2.657218    0.137748   -0.158927    0.115398
    8.900000    3.194388    3.031914    2.763436    0.272437    0.035973    0.096322
    9.000000    3.036321    3.013855    2.606769   -0.038402    0.088474    0.023214
    9.100000    3.255015    3.228251    2.881737   -0.046964    0.056793    0.050416
    9.200000    2.740493    2.937609    2.487028    0.005972   -0.021252    0.003536
    9.300000    3.215110    3.019841    2.607547    0.078527    0.091257    0.203739
    9.400000    3.248141    2.861689    2.593929    0.107378   -0.081185    0.012748
    9.500000    3.426528    4.086457    2.914812    0.261205    0.070729    0.059060
    9.600000    3.323185    3.712346    2.771502    0.386909    0.043268   -0.080109
    9.700000    3.714422    3.579729    3.174349    0.097538    0.117491   -0.070809
    9.800000    3.865962    3.913842    3.191145    0.192249   -0.093585    0.020358
    9.900000    3.866175    3.443394    3.195713   -0.155513   -0.062023    0.218010
   10.000000    3.679497    3.639582    2.902373    0.001034   -0.116220    0.012470
   10.100000    3.710940    3.742350    3.025513   -0.128442   -0.000772    0.066875
   10.200000    3.644397    3.691137    3.297263    0.014332   -0.001087    0.066238
   10.300000    3.487097    3.492459    2.957883    0.035639   -0.083968    0.088987
   10.400000    3.524176    3.520182    3.126724    0.055261    0.021867    0.163572
   10.500000    3.396915    2.931368    2.926638    0.058427    0.144983    0.073002
   10.600000    3.078759    3.200754    3.352363   -0.048079   -0.012526    0.105017
   10.700000    3.295416    3.083252    3.188616    0.123917   -0.093779    0.127489
   10.800000    2.671763    2.664089    2.714487    0.177824   -0.057276    0.019384
   10.900000    2.595563    2.544565    2.875040   -0.050197   -0.045620   -0.069327
   11.000000    2.532719    2.691321    2.803906    0.242296    0.107213    0.009144
   11.100000    2.300100    2.361932    2.717220    0.105786   -0.129864    0.012381
   11.200000    2.590526    2.609123    3.045911    0.174187    0.015723   -0.141412
   11.300000    2.316565    2.436061    2.575914    0.081143   -0.136730    0.127528
   11.400000    2.400769    2.288594    2.716630   -0.076398   -0.042965    0.015790
   11.500000    2.454894    2.421216    2.595091    0.058923   -0.010086    0.025428
   11.600000    2.096260    2.235397    2.461176    0.099934    0.042834   -0.002063
   11.700000    2.321575    2.394354    2.882166    0.162026   -0.147563    0.081845
   11.800000    2.044371    2.369929    2.346511    0.149845   -0.043492   -0.042750
   11.900000    2.502997    2.522932    3.006540    0.156104   -0.054341   -0.060095
   12.000000    2.505287    2.456713    3.057185    0.208309   -0.120041   -0.018982
   12.100000    2.361839    2.430121    2.666124    0.079014   -0.009326    0.032505
   12.200000    2.213347    2.280908    2.441680   -0.067610    0.041563    0.045381
   12.300000    2.489244    2.392695    2.310258   -0.240559    0.037219   -0.068459
   12.400000    2.578595    2.271861    2.565404   -0.201079   -0.118858   -0.008815
   12.500000    3.740583    2.968644    2.508380   -0.929340    0.004149   -0.037335
   12.600000    2.884208    2.646916    2.976920   -0.363088   -0.078475   -0.032455
   12.700000    2.546102    2.606511    2.540878   -0.003030   -0.141127   -0.080288
   12.800000    3.052785    3.075769    3.163443    0.086878   -0.076285   -0.040878
   13.000000    2.796462    2.751299    2.871546   -0.382336    0.194525    0.078595
   13.500000    2.403764    2.324990    2.834228   -0.032708   -0.107889   -0.130048
   14.000000    2.614227    2.555659    3.175129   -0.054928    0.030018   -0.188006
   14.500000    2.578085    2.608797    2.503856    0.065685    0.058115    0.097896
   15.000000    2.328601    2.289907    2.416509    0.077718   -0.039510   -0.120086
   15.500000    2.523597    2.615987    2.217144    0.081485   -0.077873   -0.018041
   16.000000    2.019994    2.083548    1.943663    0.129764    0.034364    0.036911
   16.500000    1.396732    1.204553    1.208191   -0.067041   -0.027363    0.030814
   17.000000    1.163443    0.986018    0.999156   -0.050899   -0.039861   -0.038580
   17.500000    0.978276    0.945624    0.900993    0.016685    0.022423    0.001657
   18.000000    0.874282    0.899831    0.871808    0.016136    0.006747   -0.012933
   18.500000    0.894581    0.860797    0.906987    0.005495   -0.012601    0.013420
   19.000000    0.754399    0.782883    0.810193    0.019393    0.005881    0.011014
   19.500000    0.674468    0.752435    0.735059    0.037919   -0.008634   -0.001655
   20.000000    0.675892    0.654690    0.665594   -0.022304    0.016322    0.003010
   20.500000    0.535555    0.564240    0.556049   -0.002460    0.002204   -0.004684
   21.000000    0.478457    0.445228    0.422924   -0.000598    0.006284   -0.005464
```

Every transition under 30 eV was moved up by the 1.365 eV that brings the gap to HSE06's, with its dipole kept, and ε₁ was found again. That takes the mean static permittivity from 2.96 to 2.72, with principal values from 2.69 to 2.74.

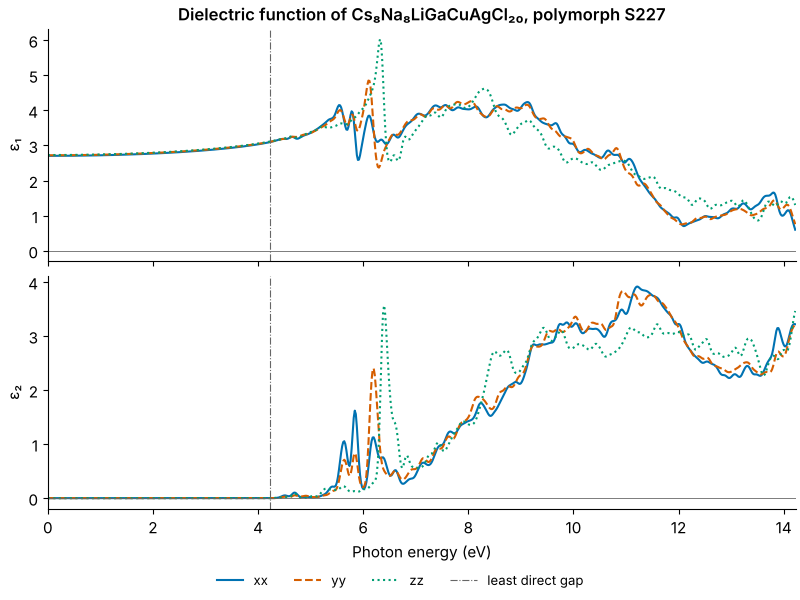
The real (top) and imaginary (bottom) diagonal parts of the dielectric tensor from independent transitions in r²SCAN+rVV10, moved up by 1.37 eV to HSE06's gap, smoothed by 0.05 eV.

The table gives the tensor that results, in the axes above, each value as a mean over 0.02 eV. The complex index is n + ik = √ε, the absorption coefficient is α = 4πk/λ, and the reflectance face on is |(√ε − 1)/(√ε + 1)|². In the table n, k and α are those of the mean of the tensor's diagonal, and R is the mean over its three principal polarisations.

| Energy (eV) | ε₁ xx | ε₁ yy | ε₁ zz | ε₁ xy | ε₁ xz | ε₁ yz | ε₂ xx | ε₂ yy | ε₂ zz | ε₂ xy | ε₂ xz | ε₂ yz | n | k | α (1/µm) | R (%) |
| --- | --- | --- | --- | --- | --- | --- | --- | --- | --- | --- | --- | --- | --- | --- | --- | --- |
| 0.0 | 2.70 | 2.72 | 2.73 | 0.02 | 0.01 | 0.00 | 0.00 | 0.00 | 0.00 | 0.00 | 0.00 | 0.00 | 1.648 | 0.000 | 0.00 | 6.0 |
| 0.5 | 2.71 | 2.72 | 2.73 | 0.02 | 0.01 | 0.00 | 0.00 | 0.00 | 0.00 | 0.00 | 0.00 | 0.00 | 1.650 | 0.000 | 0.00 | 6.0 |
| 1.0 | 2.72 | 2.74 | 2.74 | 0.02 | 0.01 | 0.00 | 0.00 | 0.00 | 0.00 | 0.00 | 0.00 | 0.00 | 1.653 | 0.000 | 0.00 | 6.1 |
| 1.5 | 2.74 | 2.76 | 2.76 | 0.02 | 0.01 | 0.00 | 0.00 | 0.00 | 0.00 | 0.00 | 0.00 | 0.00 | 1.659 | 0.000 | 0.00 | 6.1 |
| 2.0 | 2.77 | 2.79 | 2.79 | 0.02 | 0.01 | 0.00 | 0.00 | 0.00 | 0.00 | 0.00 | 0.00 | 0.00 | 1.668 | 0.000 | 0.00 | 6.3 |
| 2.5 | 2.81 | 2.83 | 2.83 | 0.02 | 0.01 | 0.00 | 0.00 | 0.00 | 0.00 | 0.00 | 0.00 | 0.00 | 1.680 | 0.000 | 0.00 | 6.4 |
| 3.0 | 2.86 | 2.88 | 2.89 | 0.02 | 0.01 | 0.00 | 0.00 | 0.00 | 0.00 | 0.00 | 0.00 | 0.00 | 1.696 | 0.000 | 0.00 | 6.7 |
| 3.3 | 2.90 | 2.92 | 2.93 | 0.02 | 0.02 | -0.01 | 0.00 | 0.00 | 0.00 | 0.00 | 0.00 | 0.00 | 1.708 | 0.000 | 0.00 | 6.8 |
| 3.4 | 2.92 | 2.93 | 2.94 | 0.02 | 0.02 | -0.01 | 0.00 | 0.00 | 0.00 | 0.00 | 0.00 | 0.00 | 1.712 | 0.000 | 0.00 | 6.9 |
| 3.5 | 2.93 | 2.95 | 2.96 | 0.02 | 0.02 | -0.01 | 0.00 | 0.00 | 0.00 | 0.00 | 0.00 | 0.00 | 1.717 | 0.000 | 0.00 | 7.0 |
| 3.6 | 2.95 | 2.97 | 2.97 | 0.02 | 0.02 | -0.01 | 0.00 | 0.00 | 0.00 | 0.00 | 0.00 | 0.00 | 1.721 | 0.000 | 0.00 | 7.0 |
| 3.7 | 2.97 | 2.98 | 2.99 | 0.02 | 0.02 | -0.01 | 0.00 | 0.00 | 0.00 | 0.00 | 0.00 | 0.00 | 1.727 | 0.000 | 0.00 | 7.1 |
| 3.8 | 2.99 | 3.00 | 3.01 | 0.02 | 0.02 | -0.01 | 0.00 | 0.00 | 0.00 | 0.00 | 0.00 | 0.00 | 1.732 | 0.000 | 0.00 | 7.2 |
| 3.9 | 3.01 | 3.02 | 3.03 | 0.02 | 0.02 | -0.01 | 0.00 | 0.00 | 0.00 | 0.00 | 0.00 | 0.00 | 1.738 | 0.000 | 0.00 | 7.3 |
| 4.0 | 3.03 | 3.05 | 3.05 | 0.02 | 0.02 | -0.01 | 0.00 | 0.00 | 0.00 | 0.00 | 0.00 | 0.00 | 1.745 | 0.000 | 0.00 | 7.4 |
| 4.1 | 3.06 | 3.07 | 3.08 | 0.02 | 0.02 | -0.01 | 0.00 | 0.00 | 0.00 | 0.00 | 0.00 | 0.00 | 1.752 | 0.000 | 0.00 | 7.5 |
| 4.2 | 3.09 | 3.10 | 3.10 | 0.02 | 0.03 | -0.01 | 0.00 | 0.00 | 0.00 | 0.00 | 0.00 | 0.00 | 1.759 | 0.000 | 0.00 | 7.6 |
| 4.3 | 3.12 | 3.13 | 3.13 | 0.01 | 0.03 | -0.01 | 0.00 | 0.00 | 0.00 | 0.00 | 0.00 | 0.00 | 1.768 | 0.000 | 0.01 | 7.7 |
| 4.4 | 3.17 | 3.16 | 3.17 | 0.00 | 0.04 | -0.02 | 0.01 | 0.00 | 0.01 | 0.00 | 0.00 | 0.00 | 1.779 | 0.002 | 0.07 | 7.9 |
| 4.5 | 3.19 | 3.19 | 3.19 | 0.00 | 0.05 | -0.02 | 0.08 | 0.04 | 0.03 | -0.04 | 0.03 | -0.02 | 1.787 | 0.013 | 0.61 | 8.0 |
| 4.6 | 3.20 | 3.21 | 3.23 | 0.02 | 0.05 | -0.02 | 0.00 | 0.00 | 0.00 | 0.00 | 0.00 | 0.00 | 1.793 | 0.000 | 0.01 | 8.1 |
| 4.7 | 3.15 | 3.21 | 3.19 | 0.08 | -0.04 | 0.04 | 0.30 | 0.15 | 0.25 | -0.19 | 0.26 | -0.18 | 1.785 | 0.065 | 3.11 | 8.1 |
| 4.8 | 3.24 | 3.28 | 3.25 | 0.06 | -0.01 | 0.02 | 0.01 | 0.02 | 0.00 | 0.01 | 0.00 | 0.00 | 1.804 | 0.003 | 0.14 | 8.2 |
| 4.9 | 3.30 | 3.32 | 3.32 | 0.03 | 0.01 | 0.00 | 0.03 | 0.06 | 0.00 | 0.04 | 0.01 | 0.01 | 1.821 | 0.008 | 0.41 | 8.5 |
| 5.0 | 3.35 | 3.35 | 3.40 | -0.01 | 0.02 | -0.01 | 0.01 | 0.02 | 0.06 | 0.01 | 0.00 | 0.00 | 1.835 | 0.008 | 0.42 | 8.7 |
| 5.1 | 3.45 | 3.44 | 3.43 | -0.01 | 0.03 | -0.01 | 0.03 | 0.04 | 0.03 | 0.02 | 0.00 | 0.00 | 1.854 | 0.009 | 0.45 | 9.0 |
| 5.2 | 3.56 | 3.53 | 3.62 | -0.04 | 0.03 | -0.02 | 0.03 | 0.03 | 0.06 | -0.01 | 0.00 | 0.00 | 1.890 | 0.011 | 0.59 | 9.5 |
| 5.3 | 3.68 | 3.59 | 3.61 | -0.09 | 0.08 | -0.05 | 0.05 | 0.04 | 0.16 | -0.02 | 0.02 | -0.02 | 1.904 | 0.022 | 1.16 | 9.7 |
| 5.4 | 3.78 | 3.76 | 3.62 | -0.03 | 0.10 | -0.06 | 0.24 | 0.11 | 0.03 | -0.15 | 0.06 | -0.04 | 1.929 | 0.033 | 1.78 | 10.1 |
| 5.5 | 4.00 | 3.88 | 3.58 | -0.19 | 0.09 | -0.06 | 0.09 | 0.07 | 0.10 | -0.03 | 0.03 | -0.02 | 1.954 | 0.022 | 1.23 | 10.4 |
| 5.6 | 3.95 | 4.03 | 3.62 | 0.01 | -0.02 | 0.02 | 0.83 | 0.56 | 0.23 | -0.45 | 0.22 | -0.15 | 1.972 | 0.137 | 7.76 | 11.1 |
| 5.7 | 2.88 | 3.23 | 3.56 | 0.55 | -0.22 | 0.18 | 0.67 | 0.42 | 0.14 | -0.34 | 0.12 | -0.09 | 1.799 | 0.114 | 6.56 | 8.6 |
| 5.8 | 5.33 | 4.55 | 3.80 | -0.64 | 0.04 | -0.01 | 0.08 | 0.09 | 0.08 | 0.03 | -0.01 | 0.02 | 2.135 | 0.020 | 1.17 | 13.0 |
| 5.9 | 1.98 | 3.12 | 3.85 | 1.24 | -0.22 | 0.16 | 0.26 | 0.16 | 0.06 | -0.08 | 0.03 | -0.01 | 1.728 | 0.046 | 2.77 | 7.4 |
| 6.0 | 3.18 | 3.77 | 3.96 | 0.65 | -0.10 | 0.10 | 0.20 | 0.26 | 0.26 | 0.06 | -0.01 | 0.05 | 1.908 | 0.063 | 3.80 | 9.7 |
| 6.1 | 4.12 | 5.21 | 4.32 | 1.13 | -0.11 | 0.16 | 0.39 | 0.20 | 0.16 | -0.16 | -0.06 | 0.05 | 2.134 | 0.058 | 3.61 | 12.9 |
| 6.2 | 3.21 | 2.95 | 4.65 | -0.23 | -0.09 | 0.08 | 1.31 | 2.66 | 0.32 | 1.38 | 0.01 | 0.14 | 1.934 | 0.369 | 23.19 | 13.4 |
| 6.3 | 3.04 | 1.97 | 5.65 | -0.98 | -0.27 | -0.02 | 0.60 | 0.92 | 0.17 | 0.31 | 0.07 | 0.07 | 1.891 | 0.148 | 9.47 | 10.5 |
| 6.4 | 2.88 | 2.87 | 1.12 | -0.10 | 0.42 | -0.10 | 0.93 | 0.56 | 5.64 | -0.22 | -0.73 | 0.38 | 1.671 | 0.711 | 46.09 | 14.9 |
| 6.5 | 3.03 | 3.16 | 1.61 | 0.07 | 0.14 | -0.20 | 0.32 | 0.33 | 2.44 | 0.04 | 0.00 | 0.13 | 1.642 | 0.313 | 20.61 | 9.6 |
| 6.6 | 3.51 | 3.45 | 3.09 | -0.11 | 0.28 | -0.19 | 0.71 | 0.57 | 1.65 | -0.11 | -0.12 | -0.03 | 1.849 | 0.263 | 17.63 | 9.9 |
| 6.7 | 3.23 | 3.31 | 2.37 | 0.04 | 0.22 | -0.14 | 0.24 | 0.31 | 0.47 | 0.08 | -0.02 | 0.04 | 1.726 | 0.098 | 6.62 | 7.2 |
| 6.8 | 3.58 | 3.63 | 4.00 | 0.04 | 0.19 | -0.15 | 0.26 | 0.33 | 0.86 | 0.09 | 0.04 | -0.03 | 1.938 | 0.125 | 8.60 | 10.4 |
| 6.9 | 3.65 | 3.76 | 3.34 | 0.07 | 0.07 | -0.08 | 0.43 | 0.65 | 0.58 | 0.18 | 0.10 | -0.06 | 1.899 | 0.146 | 10.24 | 9.9 |
| 7.0 | 3.91 | 3.78 | 3.46 | 0.00 | 0.06 | 0.03 | 0.37 | 0.49 | 0.53 | 0.08 | 0.05 | -0.03 | 1.931 | 0.120 | 8.52 | 10.3 |
| 7.1 | 3.92 | 4.03 | 3.66 | 0.02 | 0.01 | -0.04 | 0.64 | 0.63 | 0.49 | 0.12 | 0.02 | 0.00 | 1.972 | 0.148 | 10.67 | 10.9 |
| 7.2 | 3.81 | 3.77 | 3.88 | 0.00 | 0.01 | -0.02 | 0.58 | 0.64 | 0.56 | 0.08 | 0.07 | -0.05 | 1.960 | 0.151 | 11.05 | 10.8 |
| 7.3 | 4.01 | 4.01 | 3.77 | -0.03 | 0.02 | 0.03 | 0.59 | 0.63 | 0.76 | 0.08 | 0.04 | -0.10 | 1.989 | 0.166 | 12.28 | 11.2 |
| 7.4 | 4.13 | 4.01 | 3.96 | -0.05 | 0.06 | -0.02 | 0.85 | 0.87 | 1.07 | 0.02 | -0.09 | 0.07 | 2.022 | 0.230 | 17.22 | 12.0 |
| 7.5 | 3.98 | 4.05 | 3.68 | 0.01 | 0.10 | -0.07 | 0.82 | 0.73 | 0.79 | 0.07 | 0.14 | -0.01 | 1.986 | 0.197 | 14.94 | 11.3 |
| 7.6 | 4.16 | 4.12 | 4.07 | -0.09 | 0.12 | -0.11 | 1.25 | 1.16 | 0.98 | -0.13 | -0.02 | -0.08 | 2.047 | 0.277 | 21.31 | 12.5 |
| 7.7 | 3.86 | 4.00 | 4.15 | 0.10 | 0.11 | -0.06 | 1.17 | 0.90 | 1.12 | 0.04 | 0.13 | -0.08 | 2.017 | 0.264 | 20.57 | 12.0 |
| 7.8 | 4.19 | 4.27 | 4.25 | -0.06 | 0.01 | -0.13 | 1.14 | 1.23 | 1.03 | 0.18 | 0.01 | 0.03 | 2.076 | 0.273 | 21.56 | 12.9 |
| 7.9 | 4.07 | 4.13 | 4.13 | 0.11 | -0.01 | 0.07 | 1.29 | 1.39 | 1.48 | -0.08 | 0.20 | -0.17 | 2.055 | 0.337 | 27.00 | 13.0 |
| 8.0 | 4.00 | 4.19 | 4.08 | 0.24 | -0.13 | 0.12 | 1.46 | 1.47 | 1.39 | 0.13 | -0.02 | 0.00 | 2.053 | 0.350 | 28.37 | 13.0 |
| 8.1 | 4.04 | 4.28 | 4.24 | 0.24 | 0.15 | 0.03 | 1.50 | 1.88 | 1.34 | 0.34 | 0.01 | -0.07 | 2.080 | 0.378 | 31.00 | 13.6 |
| 8.2 | 4.16 | 3.99 | 4.63 | -0.11 | -0.06 | 0.01 | 1.79 | 1.91 | 1.63 | 0.45 | 0.02 | 0.17 | 2.107 | 0.422 | 35.10 | 14.4 |
| 8.3 | 3.82 | 3.81 | 4.68 | -0.21 | 0.16 | -0.01 | 1.70 | 1.84 | 1.99 | 0.38 | 0.00 | -0.12 | 2.074 | 0.444 | 37.35 | 14.1 |
| 8.4 | 3.81 | 3.82 | 4.58 | -0.25 | 0.03 | 0.01 | 1.47 | 1.64 | 2.51 | 0.02 | 0.08 | -0.11 | 2.067 | 0.453 | 38.58 | 13.9 |
| 8.5 | 4.04 | 4.05 | 3.93 | -0.06 | -0.03 | 0.04 | 1.74 | 1.66 | 2.84 | -0.09 | 0.31 | -0.11 | 2.065 | 0.503 | 43.38 | 14.5 |
| 8.6 | 4.16 | 4.01 | 3.76 | 0.02 | -0.22 | 0.06 | 1.85 | 2.06 | 2.60 | 0.12 | 0.08 | -0.05 | 2.062 | 0.526 | 45.86 | 14.7 |
| 8.7 | 4.26 | 4.20 | 3.81 | -0.10 | -0.23 | 0.11 | 1.97 | 2.05 | 2.62 | 0.02 | 0.00 | -0.01 | 2.090 | 0.529 | 46.66 | 15.0 |
| 8.8 | 4.00 | 3.92 | 3.07 | 0.03 | -0.10 | 0.13 | 2.02 | 1.99 | 2.50 | 0.08 | 0.08 | -0.01 | 1.990 | 0.545 | 48.62 | 14.0 |
| 8.9 | 4.11 | 4.18 | 3.56 | -0.02 | -0.22 | 0.11 | 2.20 | 2.12 | 2.36 | -0.04 | -0.14 | -0.07 | 2.060 | 0.540 | 48.72 | 14.7 |
| 9.0 | 4.23 | 4.05 | 3.75 | 0.04 | -0.06 | 0.07 | 2.08 | 2.32 | 2.35 | 0.27 | -0.15 | 0.09 | 2.075 | 0.542 | 49.46 | 14.9 |
| 9.1 | 4.22 | 4.25 | 3.66 | -0.01 | 0.04 | 0.02 | 2.48 | 2.50 | 2.47 | 0.03 | 0.08 | 0.07 | 2.097 | 0.593 | 54.66 | 15.6 |
| 9.2 | 4.24 | 4.03 | 3.68 | 0.08 | -0.08 | -0.11 | 2.98 | 2.98 | 3.03 | 0.26 | -0.07 | -0.12 | 2.118 | 0.708 | 66.00 | 17.1 |
| 9.3 | 3.92 | 3.82 | 3.49 | -0.12 | -0.22 | 0.15 | 2.63 | 2.62 | 2.88 | 0.06 | -0.08 | 0.03 | 2.045 | 0.662 | 62.38 | 15.8 |
| 9.4 | 3.69 | 3.75 | 3.33 | 0.07 | 0.04 | 0.19 | 2.89 | 2.80 | 3.26 | -0.10 | -0.06 | 0.20 | 2.032 | 0.734 | 69.93 | 16.5 |
| 9.5 | 3.59 | 3.67 | 2.81 | -0.03 | 0.09 | -0.04 | 2.81 | 2.99 | 3.01 | 0.13 | -0.17 | 0.14 | 1.977 | 0.742 | 71.44 | 16.1 |
| 9.6 | 3.49 | 3.41 | 3.06 | -0.19 | 0.05 | -0.11 | 2.92 | 3.07 | 2.83 | 0.35 | -0.01 | 0.15 | 1.969 | 0.747 | 72.69 | 16.0 |
| 9.7 | 3.81 | 3.35 | 2.91 | -0.08 | 0.04 | -0.13 | 3.37 | 3.21 | 2.93 | -0.05 | -0.03 | -0.12 | 1.997 | 0.794 | 78.10 | 16.9 |
| 9.8 | 3.26 | 3.22 | 2.59 | -0.13 | 0.06 | 0.03 | 3.07 | 3.03 | 3.24 | -0.07 | 0.02 | -0.04 | 1.918 | 0.811 | 80.54 | 16.4 |
| 9.9 | 2.93 | 3.19 | 2.54 | -0.13 | -0.09 | 0.00 | 3.43 | 3.17 | 2.69 | -0.08 | -0.11 | -0.04 | 1.886 | 0.821 | 82.34 | 16.2 |
| 10.0 | 3.04 | 3.21 | 2.61 | -0.03 | 0.09 | 0.12 | 3.14 | 3.34 | 2.68 | 0.04 | -0.13 | 0.04 | 1.897 | 0.804 | 81.53 | 16.0 |
| 10.1 | 2.66 | 2.69 | 2.64 | 0.01 | 0.17 | -0.26 | 3.12 | 3.16 | 2.92 | -0.06 | -0.08 | 0.00 | 1.834 | 0.837 | 85.67 | 16.0 |
| 10.2 | 2.88 | 2.78 | 2.52 | 0.05 | 0.08 | 0.05 | 3.05 | 3.05 | 2.94 | 0.09 | 0.08 | -0.03 | 1.843 | 0.818 | 84.55 | 15.8 |
| 10.3 | 2.75 | 2.90 | 2.44 | -0.27 | -0.02 | -0.01 | 3.11 | 3.23 | 2.67 | 0.05 | 0.01 | -0.05 | 1.835 | 0.818 | 85.44 | 15.7 |
| 10.4 | 2.81 | 2.83 | 2.56 | -0.05 | 0.01 | -0.05 | 3.11 | 3.36 | 2.94 | 0.04 | 0.02 | -0.11 | 1.857 | 0.845 | 89.06 | 16.3 |
| 10.5 | 2.73 | 2.83 | 2.34 | -0.05 | 0.08 | -0.02 | 2.95 | 3.19 | 2.74 | -0.14 | 0.06 | -0.07 | 1.816 | 0.815 | 86.74 | 15.5 |
| 10.6 | 2.74 | 2.57 | 2.36 | 0.15 | 0.11 | 0.03 | 2.84 | 3.08 | 2.56 | 0.18 | 0.03 | -0.02 | 1.785 | 0.792 | 85.08 | 14.8 |
| 10.7 | 2.77 | 2.69 | 2.38 | 0.03 | -0.13 | -0.08 | 3.31 | 3.26 | 2.70 | 0.07 | 0.18 | 0.01 | 1.825 | 0.848 | 91.92 | 16.1 |
| 10.8 | 2.70 | 3.08 | 2.48 | 0.20 | -0.07 | 0.05 | 3.24 | 3.21 | 2.71 | 0.09 | 0.06 | -0.09 | 1.853 | 0.824 | 90.19 | 15.9 |
| 10.9 | 2.71 | 2.67 | 2.64 | 0.12 | -0.09 | -0.03 | 3.56 | 3.71 | 2.72 | 0.32 | -0.06 | 0.03 | 1.863 | 0.894 | 98.77 | 17.1 |
| 11.0 | 2.44 | 2.23 | 2.60 | -0.30 | 0.05 | 0.00 | 3.21 | 3.78 | 3.04 | 0.18 | -0.06 | 0.10 | 1.810 | 0.924 | 102.97 | 17.3 |
| 11.1 | 2.60 | 2.28 | 2.22 | -0.21 | 0.10 | -0.17 | 3.68 | 3.69 | 3.24 | 0.05 | -0.08 | -0.07 | 1.820 | 0.972 | 109.30 | 18.2 |
| 11.2 | 2.25 | 1.84 | 2.09 | -0.29 | 0.10 | -0.07 | 4.08 | 3.77 | 2.98 | -0.01 | 0.07 | -0.12 | 1.763 | 1.024 | 116.25 | 18.8 |
| 11.3 | 1.97 | 1.94 | 1.97 | -0.10 | -0.04 | 0.02 | 3.79 | 3.47 | 3.06 | -0.07 | 0.16 | -0.14 | 1.721 | 1.000 | 114.50 | 18.0 |
| 11.4 | 1.79 | 1.86 | 2.07 | -0.15 | -0.03 | 0.11 | 3.82 | 3.82 | 3.00 | 0.10 | -0.04 | 0.00 | 1.723 | 1.029 | 118.89 | 18.7 |
| 11.5 | 1.60 | 1.64 | 2.13 | -0.01 | -0.01 | 0.02 | 3.76 | 3.80 | 2.90 | -0.06 | 0.09 | -0.06 | 1.690 | 1.032 | 120.33 | 18.6 |
| 11.6 | 1.38 | 1.29 | 1.88 | 0.14 | -0.01 | -0.04 | 3.79 | 3.62 | 3.39 | -0.09 | 0.07 | -0.04 | 1.646 | 1.094 | 128.58 | 19.8 |
| 11.7 | 1.25 | 1.12 | 1.80 | -0.02 | 0.03 | 0.05 | 3.41 | 3.67 | 3.00 | 0.12 | 0.08 | -0.06 | 1.585 | 1.060 | 125.65 | 18.9 |
| 11.8 | 1.11 | 1.12 | 1.70 | 0.03 | 0.02 | 0.06 | 3.32 | 3.49 | 3.08 | 0.12 | -0.09 | 0.04 | 1.558 | 1.057 | 126.41 | 18.7 |
| 11.9 | 0.80 | 1.04 | 1.73 | -0.06 | 0.02 | -0.04 | 3.36 | 3.37 | 3.05 | 0.15 | 0.05 | 0.10 | 1.527 | 1.068 | 128.84 | 19.1 |
| 12.0 | 1.07 | 0.78 | 1.56 | 0.08 | 0.02 | 0.05 | 3.44 | 3.33 | 3.12 | 0.12 | 0.08 | 0.08 | 1.521 | 1.084 | 131.82 | 19.3 |
| 12.1 | 0.59 | 0.74 | 1.50 | -0.07 | -0.11 | 0.00 | 2.85 | 2.86 | 2.92 | 0.00 | 0.00 | -0.07 | 1.408 | 1.021 | 125.19 | 18.0 |
| 12.2 | 0.75 | 0.76 | 1.42 | -0.14 | 0.02 | 0.06 | 2.79 | 2.81 | 3.36 | 0.17 | 0.03 | 0.03 | 1.435 | 1.041 | 128.77 | 18.3 |
| 12.3 | 0.82 | 0.89 | 1.28 | -0.02 | 0.00 | 0.10 | 2.64 | 2.53 | 2.61 | 0.01 | -0.01 | 0.00 | 1.374 | 0.945 | 117.79 | 15.9 |
| 12.4 | 0.84 | 0.92 | 1.48 | -0.08 | 0.04 | -0.06 | 2.58 | 2.63 | 2.90 | 0.13 | 0.05 | 0.02 | 1.413 | 0.956 | 120.21 | 16.3 |
| 12.5 | 1.07 | 1.09 | 1.53 | -0.05 | -0.05 | -0.02 | 2.53 | 2.60 | 2.97 | 0.10 | 0.01 | 0.03 | 1.448 | 0.932 | 118.12 | 15.7 |
| 12.6 | 0.96 | 0.77 | 1.00 | -0.15 | 0.11 | -0.04 | 2.39 | 2.61 | 2.68 | 0.14 | 0.03 | -0.01 | 1.346 | 0.950 | 121.28 | 16.0 |
| 12.7 | 0.92 | 1.02 | 1.37 | -0.15 | 0.01 | 0.04 | 2.58 | 2.52 | 2.77 | 0.02 | 0.11 | 0.01 | 1.406 | 0.934 | 120.20 | 15.7 |
| 12.8 | 0.93 | 1.10 | 1.30 | -0.10 | -0.02 | -0.04 | 2.22 | 2.43 | 2.63 | -0.04 | 0.11 | -0.07 | 1.375 | 0.883 | 114.56 | 14.4 |
| 12.9 | 0.99 | 1.01 | 1.45 | -0.04 | -0.11 | -0.07 | 2.26 | 2.34 | 2.55 | 0.03 | 0.09 | -0.08 | 1.378 | 0.865 | 113.15 | 14.0 |
| 13.0 | 1.27 | 1.15 | 1.45 | 0.00 | 0.06 | -0.03 | 2.17 | 2.33 | 2.61 | 0.04 | 0.07 | -0.01 | 1.413 | 0.839 | 110.55 | 13.4 |
| 13.1 | 1.18 | 1.16 | 1.16 | -0.16 | -0.16 | 0.03 | 2.32 | 2.39 | 2.95 | 0.05 | 0.07 | -0.10 | 1.410 | 0.906 | 120.34 | 14.9 |
| 13.2 | 1.44 | 1.26 | 1.51 | -0.08 | 0.02 | 0.04 | 2.32 | 2.55 | 2.63 | 0.16 | 0.05 | -0.03 | 1.462 | 0.855 | 114.38 | 13.9 |
| 13.3 | 1.29 | 1.11 | 1.24 | -0.22 | -0.05 | 0.05 | 2.44 | 2.47 | 3.05 | 0.18 | -0.02 | -0.09 | 1.438 | 0.924 | 124.55 | 15.4 |
| 13.4 | 1.14 | 0.96 | 0.97 | -0.32 | -0.02 | 0.11 | 2.24 | 2.38 | 2.98 | 0.11 | 0.10 | -0.01 | 1.370 | 0.924 | 125.52 | 15.4 |
| 13.5 | 1.26 | 1.01 | 0.85 | -0.39 | -0.08 | 0.07 | 2.35 | 2.35 | 2.66 | -0.01 | 0.00 | -0.02 | 1.361 | 0.901 | 123.27 | 15.1 |
| 13.6 | 1.57 | 1.20 | 0.99 | -0.41 | -0.11 | 0.05 | 2.26 | 2.32 | 2.11 | -0.12 | 0.01 | 0.14 | 1.381 | 0.807 | 111.30 | 13.0 |
| 13.7 | 1.59 | 1.20 | 1.47 | -0.28 | -0.06 | -0.10 | 2.55 | 2.36 | 2.55 | -0.24 | -0.01 | 0.04 | 1.463 | 0.849 | 117.88 | 13.9 |
| 13.8 | 1.70 | 1.52 | 1.32 | -0.46 | -0.06 | -0.03 | 2.45 | 2.24 | 2.75 | -0.16 | -0.01 | -0.22 | 1.486 | 0.834 | 116.68 | 13.8 |
| 13.9 | 0.91 | 1.07 | 1.34 | 0.09 | -0.02 | 0.07 | 3.32 | 2.82 | 2.44 | -0.79 | -0.06 | 0.04 | 1.444 | 0.990 | 139.51 | 16.7 |
| 14.0 | 1.00 | 1.21 | 1.24 | 0.32 | -0.08 | -0.03 | 2.78 | 2.53 | 2.89 | -0.28 | 0.11 | 0.00 | 1.435 | 0.953 | 135.21 | 16.2 |
| 14.1 | 1.48 | 1.44 | 1.57 | -0.05 | 0.00 | 0.14 | 3.07 | 3.09 | 2.70 | -0.09 | -0.02 | -0.08 | 1.550 | 0.953 | 136.20 | 16.3 |
| 14.2 | 0.65 | 0.83 | 1.43 | 0.15 | -0.03 | 0.22 | 3.41 | 3.30 | 3.62 | -0.08 | -0.06 | 0.05 | 1.508 | 1.142 | 164.32 | 20.8 |
| 14.5 | 0.69 | 0.72 | 1.01 | 0.14 | 0.07 | 0.07 | 2.72 | 2.55 | 2.90 | -0.26 | -0.08 | 0.04 | 1.350 | 1.008 | 148.19 | 17.4 |
| 15.0 | 0.90 | 0.86 | 0.75 | -0.05 | 0.02 | 0.12 | 2.77 | 2.47 | 2.77 | -0.30 | -0.06 | 0.04 | 1.348 | 0.991 | 150.69 | 17.0 |
| 15.5 | 0.31 | 0.35 | -0.28 | 0.06 | 0.01 | 0.04 | 2.46 | 2.57 | 2.85 | -0.09 | -0.05 | 0.10 | 1.174 | 1.119 | 175.80 | 21.5 |
| 16.0 | 0.22 | 0.21 | -0.11 | 0.02 | 0.14 | -0.01 | 2.59 | 2.44 | 2.41 | -0.10 | -0.10 | 0.03 | 1.138 | 1.090 | 176.80 | 21.0 |
| 16.5 | 0.16 | 0.17 | -0.05 | -0.10 | 0.10 | -0.07 | 2.23 | 2.24 | 2.40 | 0.01 | 0.03 | 0.00 | 1.092 | 1.049 | 175.43 | 20.3 |
| 17.0 | -0.46 | -0.55 | -0.55 | -0.11 | 0.05 | 0.06 | 2.69 | 2.70 | 2.21 | -0.05 | 0.08 | 0.03 | 1.015 | 1.246 | 214.71 | 27.8 |
| 17.5 | -0.81 | -0.84 | -0.88 | -0.21 | -0.01 | 0.00 | 2.01 | 1.87 | 1.80 | -0.12 | 0.04 | 0.02 | 0.784 | 1.207 | 214.14 | 32.6 |
| 18.0 | -0.76 | -0.81 | -0.74 | -0.05 | -0.03 | 0.01 | 1.28 | 1.30 | 1.15 | -0.12 | -0.03 | -0.01 | 0.588 | 1.058 | 193.06 | 35.6 |
| 18.5 | -0.54 | -0.41 | -0.37 | 0.06 | 0.01 | 0.03 | 1.18 | 1.12 | 1.03 | -0.05 | 0.05 | -0.01 | 0.613 | 0.904 | 169.45 | 28.2 |
| 19.0 | -0.38 | -0.34 | -0.23 | 0.01 | -0.01 | 0.00 | 0.94 | 0.99 | 0.96 | 0.02 | -0.04 | 0.03 | 0.591 | 0.815 | 156.94 | 26.1 |
| 19.5 | -0.25 | -0.19 | -0.15 | 0.04 | 0.00 | 0.02 | 0.85 | 0.91 | 0.96 | 0.03 | 0.02 | 0.00 | 0.604 | 0.750 | 148.17 | 23.1 |
| 20.0 | -0.23 | -0.21 | -0.18 | 0.01 | 0.00 | 0.04 | 0.89 | 0.88 | 0.87 | 0.02 | 0.00 | 0.00 | 0.590 | 0.746 | 151.13 | 23.5 |
| 20.5 | -0.14 | -0.16 | -0.17 | 0.03 | -0.01 | 0.00 | 0.69 | 0.74 | 0.76 | 0.02 | 0.02 | -0.03 | 0.542 | 0.671 | 139.52 | 23.4 |
| 21.0 | -0.16 | -0.21 | -0.15 | -0.03 | -0.01 | 0.01 | 0.71 | 0.72 | 0.68 | 0.02 | -0.01 | 0.01 | 0.526 | 0.670 | 142.60 | 24.3 |
| 21.5 | -0.18 | -0.19 | -0.17 | 0.00 | 0.00 | 0.01 | 0.67 | 0.64 | 0.60 | -0.03 | -0.01 | 0.03 | 0.493 | 0.651 | 141.79 | 25.8 |
| 22.0 | -0.13 | -0.13 | -0.13 | -0.02 | 0.01 | 0.00 | 0.51 | 0.52 | 0.51 | 0.00 | -0.01 | 0.02 | 0.447 | 0.576 | 128.48 | 26.3 |

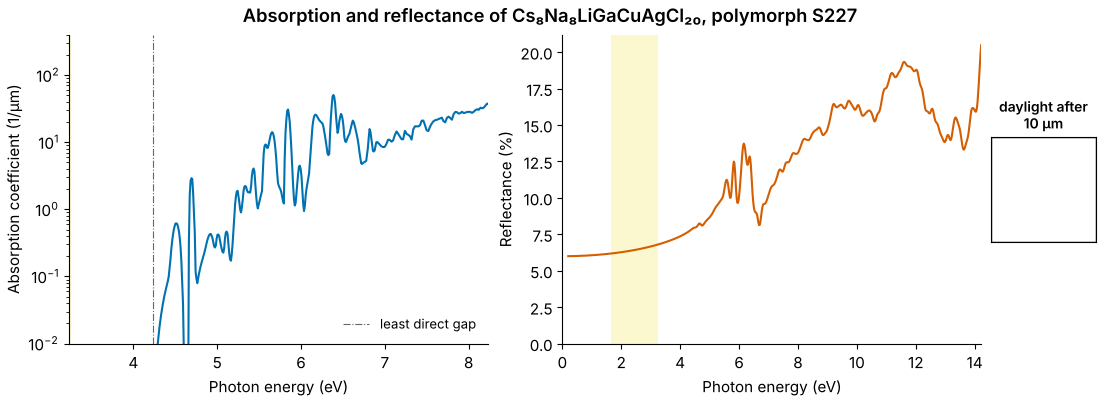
The absorption coefficient of the mean permittivity (left), and the reflectance face on as a mean over polarisations, smoothed by 0.05 eV (middle), moved up by 1.37 eV to HSE06's gap. Yellow marks the visible range. The square is the colour of daylight after 10 µm of the crystal, with no loss to reflection.

Daylight that has passed 10 µm of the crystal has the CIELAB coordinates L* 100, a* 0, b* 0, which is colourless. With no shift it has L* 100, a* -1, b* 1, which is colourless. Daylight and the eye are the CIE's standards, D65 and the observer of 1931. Excitons, which are left out, absorb below the gap, and so could colour it.

These are the most prominent peaks of the mean ε₂ between bands below 14 eV, after smoothing by 0.1 eV. The shares are those of the transitions within 0.25 eV of each, by the shells on which they start and end.

| Energy (eV) | ε₂ | Largest shares |
| --- | --- | --- |
| 5.80 | 0.58 | Ga s → Cl p 9% |
| 6.38 | 1.27 | Ga s → Ga p 11% and Cl p → Ga p 9% |
| 11.20 | 3.53 | Cl p → Cs d 45% and Cl p → Cl p 10% |


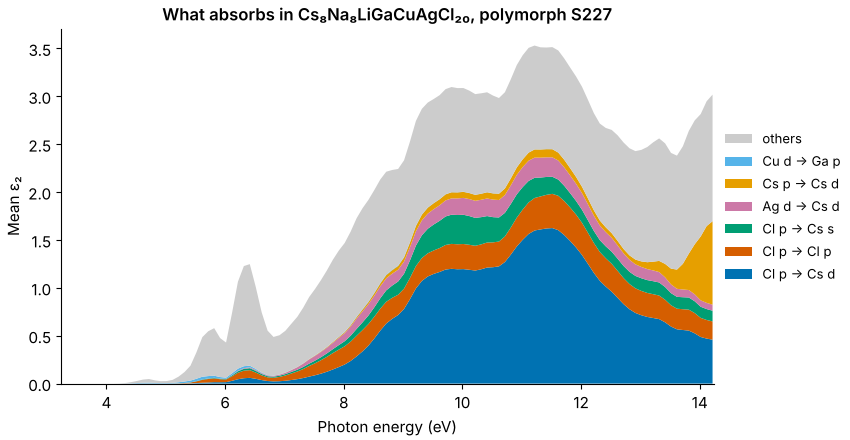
The mean ε₂, moved up by 1.37 eV to HSE06's gap, smoothed by 0.1 eV and split by the shells on which its transitions start and end. The shares are those at the coarser mesh's points, by the states' weights in the atoms' spheres.

#### Energy loss and films

A fast electron loses energy in proportion to −Im(1/ε), which peaks at a plasmon, where ε₁ passes through zero. A peak at which ε₁ stays far from zero comes from transitions between bands, and the main plasmon can lie above the range shown. Local fields, which are left out, move such peaks, and transitions above 30 eV count here only by their static part. The curve is highest near the end of its range, and isn't reliable there, since local fields can damp such a rise strongly and the calculated bands are running out.

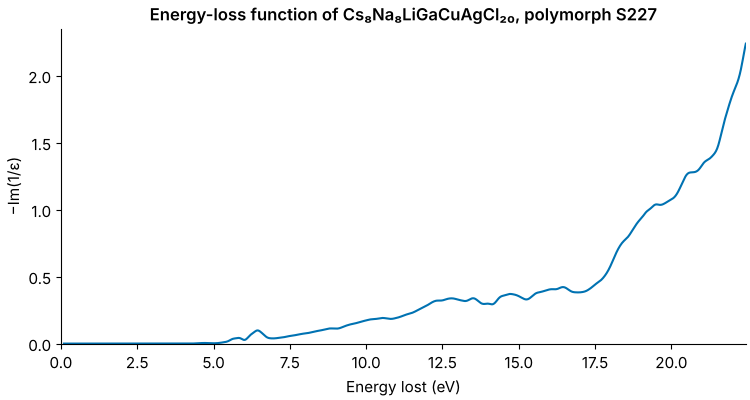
The loss function of the mean permittivity, as fast electrons would see it at small angles, moved up by 1.37 eV to HSE06's gap, smoothed by 0.1 eV.

A free-standing film of thickness d passes the share |(1 − r²) e^(iδ) / (1 − r² e^(2iδ))|² of the light, with r = (√ε − 1)/(√ε + 1) and δ = 2π √ε d/λ. The table gives it in %, for the mean permittivity.

| Wavelength (nm) | 50 nm | 200 nm | 1000 nm |
| --- | --- | --- | --- |
| 193 | 36.3 | 1.9 | 0.0 |
| 248 | 80.4 | 90.2 | 57.0 |
| 355 | 75.7 | 98.6 | 80.7 |
| 405 | 77.6 | 81.8 | 78.8 |
| 486 | 81.2 | 79.5 | 98.2 |
| 589 | 85.2 | 95.4 | 82.5 |
| 656 | 87.3 | 99.9 | 98.3 |
| 1064 | 94.3 | 80.8 | 96.9 |
| 1550 | 97.1 | 79.4 | 95.8 |
| 2500 | 98.9 | 87.1 | 83.8 |

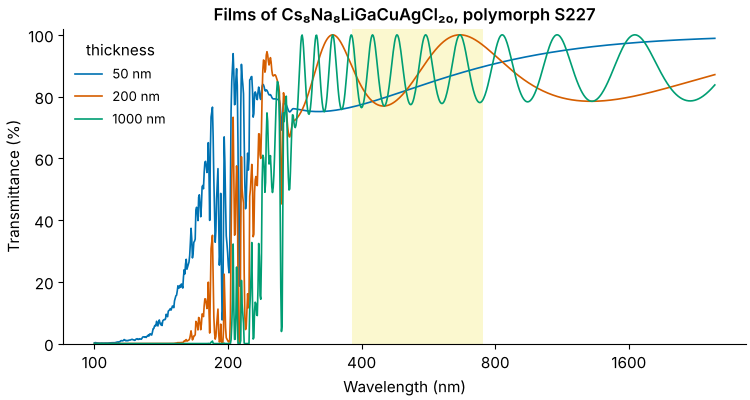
The transmittance of free-standing films of fine grains, with their interference fringes, moved up by 1.37 eV to HSE06's gap. Yellow marks the visible range.

#### Refractive index

Under the gap the principal indices are the roots of the tensor's eigenvalues, and the birefringence is the greatest less the least. The lattice's part, which lowers the index in the infrared, is left out.

| Wavelength (nm) | Least | Middle | Greatest | Mean | Birefringence |
| --- | --- | --- | --- | --- | --- |
| 355 | 1.706 | 1.720 | 1.722 | 1.716 | 0.016 |
| 405 | 1.688 | 1.702 | 1.704 | 1.698 | 0.016 |
| 486 | 1.672 | 1.685 | 1.687 | 1.681 | 0.015 |
| 589 | 1.661 | 1.674 | 1.676 | 1.670 | 0.015 |
| 656 | 1.657 | 1.669 | 1.672 | 1.666 | 0.015 |
| 1064 | 1.646 | 1.658 | 1.660 | 1.655 | 0.015 |
| 1550 | 1.643 | 1.655 | 1.657 | 1.651 | 0.014 |
| 2500 | 1.641 | 1.653 | 1.655 | 1.650 | 0.014 |
| 5000 | 1.640 | 1.652 | 1.654 | 1.649 | 0.014 |

The Abbe number is (n₅₈₉ − 1)/(n₄₈₆ − n₆₅₆) = 0.6703/0.01559 = 43. Infrared phonons and excitons, which are missing, would both lower it.

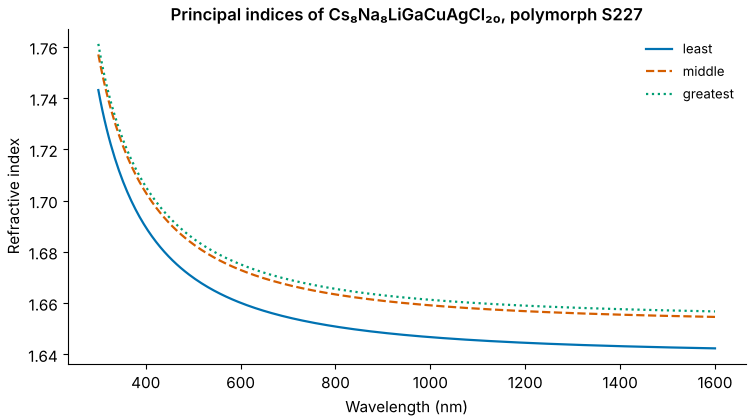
The three principal refractive indices where the crystal doesn't absorb by direct transitions, moved up by 1.37 eV to HSE06's gap. The lattice's part is left out.

Up to 3.17 eV the mean permittivity fits Sellmeier's form n² = 1.6837 + 1.0338 λ²/(λ² − 0.02268), with λ in µm, and misses by 4.6e-05 as a root mean square. From it come the group index, n − λ dn/dλ, and the dispersion of the group velocity, λ³/(2πc²) d²n/dλ². The lattice's part, which turns the dispersion negative in the infrared, is left out.

| Wavelength (nm) | Index | Group index | Dispersion (fs²/mm) |
| --- | --- | --- | --- |
| 405 | 1.698 | 1.811 | 291 |
| 486 | 1.681 | 1.754 | 210 |
| 589 | 1.670 | 1.717 | 157 |
| 656 | 1.666 | 1.702 | 136 |
| 1064 | 1.655 | 1.668 | 75 |
| 1550 | 1.651 | 1.657 | 50 |
| 2500 | 1.650 | 1.652 | 31 |

#### Error bars

Each value was found again from the coarser mesh's spectrum, and with the gap raised by its own error bar. Its error bar is the root of the sum of the two changes' squares. That covers the sampling of the Brillouin zone alone, and not along a₃, where both meshes have the same count. The last column has each value with r²SCAN+rVV10's own gap, and so shows how much it hangs on the functional. Neither covers excitons, local fields or the lattice's motion.

|  | Finer mesh | Coarser mesh | Gap raised by its error bar | ± | With no shift |
| --- | --- | --- | --- | --- | --- |
| Mean electronic permittivity after the shift | 2.717 | 2.713 | 2.717 | 0.005 | 2.961 |
| Least principal permittivity | 2.688 | 2.685 | 2.688 | 0.004 | 2.926 |
| Greatest principal permittivity | 2.736 | 2.730 | 2.735 | 0.005 | 2.983 |
| Mean index at 589 nm | 1.6703 | 1.6688 | 1.6701 | 0.0015 | 1.7573 |
| Birefringence at 589 nm without local fields | 0.0150 | 0.0145 | 0.0150 | 0.0005 | 0.0173 |
| Abbe number | 43.0 | 43.0 | 43.0 | 0.0 | 26.6 |
| Energy at which absorption first reaches 1 per µm (eV) | 4.668 | 4.674 | 4.669 | 0.006 | 3.308 |
| Absorption 0.5 eV above the least direct gap (1/µm) | 0.51 | 1.08 | 0.52 | 0.58 | 0.16 |
| Absorption 1 eV above the least direct gap (1/µm) | 1.77 | 1.09 | 1.77 | 0.68 | 1.35 |
| Reflectance at 589 nm (%) | 6.30 | 6.28 | 6.30 | 0.02 | 7.54 |

The error bar of HSE06's gaps is the 0.0020 eV between its two meshes, and covers the mesh alone.

#### Limits

The shift rests on HSE06. Another hybrid can give another gap, which the error bars don't cover.

Local fields differ between the axes, so they can change the birefringence by far more than its error bar here. A self-consistent response to a field includes them, and this spectrum doesn't.

HSE06's gap may not have fully settled, since a run with more cycles gives a slightly different one. The error bars don't cover that.



Further known sources of error: the limited number of empty bands; the electrons' incomplete convergence.

## Carrier masses of Cs8Na8LiGaCuAgCl20 (S227)

The bands are VASP's, in r²SCAN, with a Hubbard U where the polymorph has one.

The values are those of state S227, which stands for the polymorph.

### The bands

The cell, in Å, is the one relaxed in r²SCAN+rVV10, with 40 atoms. Tensors below are in its Cartesian frame, directions in square brackets are the nearest short multiples of its vectors, within 8°, and k-points are fractions of its reciprocal vectors.

```
   10.0104    -0.0051     0.0028
   -3.9043     9.2588    -0.0002
   -1.7137    -2.1921    11.9877
```

The density was found in r²SCAN without spin–orbit coupling, in VASP, with plane waves to 500 eV on a 3×3×3 mesh. rVV10, which serves the forces, is left out.

VASP printed these iterations, with the energy, its change and the residuals:

```
       N       E                     dE             d eps       ncg     rms          rms(c)
DAV:   1    -0.485157773906E+03   -0.48516E+03   -0.10117E+01  7000   0.131E+01    0.701E+00
DAV:   2    -0.484974552391E+03    0.18322E+00   -0.33168E+00  7800   0.126E+01    0.449E+00
DAV:   3    -0.484938798209E+03    0.35754E-01   -0.70096E-01  8656   0.358E+00    0.314E+00
DAV:   4    -0.484926487316E+03    0.12311E-01   -0.63997E-02  8000   0.786E-01    0.207E+00
DAV:   5    -0.484918390811E+03    0.80965E-02   -0.41514E-02  9056   0.691E-01    0.153E+00
DAV:   6    -0.484919850264E+03   -0.14595E-02   -0.13264E-02  7108   0.240E-01    0.167E+00
DAV:   7    -0.484920118642E+03   -0.26838E-03   -0.34523E-03  8512   0.175E-01    0.173E+00
DAV:   8    -0.484923637045E+03   -0.35184E-02   -0.15720E-02  8664   0.332E-01    0.157E+00
DAV:   9    -0.484921177468E+03    0.24596E-02   -0.41741E-03  7928   0.241E-01    0.135E+00
DAV:  10    -0.484919213181E+03    0.19643E-02   -0.21740E-03  7404   0.103E-01    0.123E+00
DAV:  11    -0.484918925061E+03    0.28812E-03   -0.38781E-04  5888   0.557E-02    0.111E+00
DAV:  12    -0.484918353351E+03    0.57171E-03   -0.23646E-04  5296   0.471E-02    0.100E+00
DAV:  13    -0.484917587206E+03    0.76615E-03   -0.73151E-04  6976   0.585E-02    0.778E-01
DAV:  14    -0.484917342285E+03    0.24492E-03   -0.95202E-05  4512   0.389E-02    0.655E-01
DAV:  15    -0.484916810257E+03    0.53203E-03   -0.91253E-04  6976   0.585E-02    0.379E-01
DAV:  16    -0.484916668771E+03    0.14149E-03   -0.36010E-04  5952   0.403E-02    0.208E-01
DAV:  17    -0.484916602294E+03    0.66477E-04   -0.34730E-04  6392   0.490E-02    0.528E-02
DAV:  18    -0.484916619991E+03   -0.17697E-04   -0.24946E-05  3448   0.215E-02    0.289E-02
DAV:  19    -0.484916635481E+03   -0.15490E-04   -0.18270E-05  3304   0.172E-02    0.332E-02
DAV:  20    -0.484916636002E+03   -0.52099E-06   -0.10206E-05  3264   0.173E-02
   1 F= -.48491664E+03 E0= -.48491664E+03  d E =-.231224E-63
```

Transport needs the bands' slopes within a few kT of each edge, which a uniform mesh smooths over where a valley is narrow. So the levels were found on a 6×6×4 mesh, and its spacing was then halved, up to three times, wherever a band bends sharply near an edge. That gave 83 distinct k-points, 76 of them on the uniform mesh. 6 valence and 6 conduction bands come within 1.2 eV of the edges, and BoltzTraP2 fitted each by a Fourier series that reaches 101 Å in real space. The density, the levels and the fit took 5682 s on 16 CPUs (AMD EPYC).

These are the levels in eV that VASP returned at those k-points, beginning with the nearest to either edge. V1 is the highest valence level and C1 the lowest conduction level.

| k | V3 | V2 | V1 | C1 | C2 | C3 |
| --- | --- | --- | --- | --- | --- | --- |
| (0.5, 0, 0.5) | 1.4941 | 1.8123 | 2.2359 | 5.4806 | 5.5852 | 5.8706 |
| (0, 0, 0) | 1.4946 | 1.8119 | 2.2325 | 5.1500 | 5.5971 | 6.0321 |
| (0.333, 0.167, 0.5) | 1.4946 | 1.8123 | 2.2355 | 5.4895 | 5.5554 | 5.8736 |
| (0, 0.5, 0) | 1.4942 | 1.8135 | 2.2353 | 5.4177 | 5.6101 | 5.9007 |
| (0.5, 0.167, 0.5) | 1.4949 | 1.8124 | 2.2350 | 5.4666 | 5.5938 | 5.8929 |
| (0.167, 0.333, −0.25) | 1.4947 | 1.8131 | 2.2349 | 5.4396 | 5.5618 | 5.9120 |
| (0, 0.5, 0.25) | 1.4946 | 1.8129 | 2.2348 | 5.4448 | 5.5837 | 5.8914 |
| (0.167, 0.333, 0) | 1.4942 | 1.8137 | 2.2348 | 5.4392 | 5.5695 | 5.9084 |
| (0.333, 0, −0.25) | 1.4942 | 1.8124 | 2.2348 | 5.3693 | 5.5763 | 5.9444 |
| (0.333, 0.167, −0.25) | 1.4944 | 1.8132 | 2.2348 | 5.4623 | 5.5477 | 5.9137 |
| (0.167, 0.333, 0.5) | 1.4950 | 1.8124 | 2.2347 | 5.4880 | 5.5416 | 5.8782 |
| (0.5, 0.167, 0.25) | 1.4946 | 1.8125 | 2.2347 | 5.4414 | 5.5899 | 5.9155 |
| (0, 0.333, 0) | 1.4942 | 1.8130 | 2.2346 | 5.3425 | 5.5989 | 5.9370 |
| (0.167, 0.333, 0.25) | 1.4945 | 1.8129 | 2.2346 | 5.4887 | 5.5484 | 5.8724 |
| (0.333, 0, 0.5) | 1.4943 | 1.8122 | 2.2346 | 5.4203 | 5.5870 | 5.9041 |
| (0.333, 0.333, 0.5) | 1.4956 | 1.8125 | 2.2346 | 5.4870 | 5.5827 | 5.8855 |
| (0.167, 0.5, 0) | 1.4947 | 1.8131 | 2.2345 | 5.4138 | 5.6101 | 5.9102 |
| (0.5, 0, 0.25) | 1.4940 | 1.8132 | 2.2345 | 5.4699 | 5.5807 | 5.8988 |
| (0.167, 0.5, −0.25) | 1.4950 | 1.8132 | 2.2344 | 5.4494 | 5.5890 | 5.9026 |
| (0.333, 0.167, 0.25) | 1.4942 | 1.8130 | 2.2344 | 5.4929 | 5.5565 | 5.8785 |
| (0, 0.5, 0.5) | 1.4950 | 1.8124 | 2.2343 | 5.4784 | 5.5540 | 5.8836 |
| (0.167, 0.167, −0.25) | 1.4945 | 1.8124 | 2.2343 | 5.3228 | 5.5782 | 5.9445 |
| (0.333, 0.333, 0.25) | 1.4953 | 1.8124 | 2.2343 | 5.4716 | 5.5940 | 5.8885 |
| (0, 0.333, 0.25) | 1.4945 | 1.8130 | 2.2342 | 5.4061 | 5.5809 | 5.9036 |
| (0.167, 0.167, 0) | 1.4941 | 1.8132 | 2.2340 | 5.3161 | 5.5814 | 5.9499 |
| (0.333, 0.333, −0.25) | 1.4953 | 1.8134 | 2.2340 | 5.4955 | 5.5681 | 5.9006 |
| (0.333, −0.167, −0.25) | 1.4950 | 1.8119 | 2.2339 | 5.3394 | 5.5801 | 5.9928 |
| (0, 0.333, −0.25) | 1.4947 | 1.8123 | 2.2338 | 5.3512 | 5.5898 | 5.9338 |
| (0.167, 0.167, 0.5) | 1.4946 | 1.8122 | 2.2338 | 5.3889 | 5.5821 | 5.8975 |
| (0.167, 0.5, 0.25) | 1.4951 | 1.8124 | 2.2338 | 5.4278 | 5.5925 | 5.9066 |
| (0.167, 0.5, 0.5) | 1.4954 | 1.8125 | 2.2338 | 5.4662 | 5.5709 | 5.8984 |
| (0.333, 0.167, 0) | 1.4940 | 1.8139 | 2.2338 | 5.4655 | 5.5486 | 5.9204 |
| (0.5, 0.333, 0.25) | 1.4963 | 1.8118 | 2.2337 | 5.4190 | 5.6098 | 5.9619 |
| (0.333, 0.333, 0) | 1.4949 | 1.8133 | 2.2336 | 5.4787 | 5.5800 | 5.9044 |
| (0, 0.333, 0.5) | 1.4950 | 1.8123 | 2.2334 | 5.4129 | 5.5775 | 5.8996 |
| (0.167, 0.167, 0.25) | 1.4942 | 1.8130 | 2.2334 | 5.3831 | 5.5820 | 5.9021 |
| (0.167, −0.333, −0.25) | 1.4952 | 1.8126 | 2.2334 | 5.3610 | 5.5862 | 5.9741 |
| (0.167, −0.333, 0) | 1.4950 | 1.8120 | 2.2333 | 5.3049 | 5.6018 | 5.9792 |
| (0.5, 0.333, 0.5) | 1.4965 | 1.8123 | 2.2333 | 5.4455 | 5.6069 | 5.9577 |
| (0, 0.167, 0) | 1.4945 | 1.8122 | 2.2332 | 5.2093 | 5.5963 | 5.9976 |
| (0.167, 0, −0.25) | 1.4946 | 1.8120 | 2.2332 | 5.2453 | 5.5892 | 5.9964 |
| (0.333, 0.5, −0.25) | 1.4963 | 1.8126 | 2.2332 | 5.4356 | 5.6048 | 5.9496 |
| (0.333, −0.333, −0.25) | 1.4963 | 1.8119 | 2.2332 | 5.3744 | 5.5870 | 6.0163 |
| (0.5, 0, 0) | 1.4938 | 1.8141 | 2.2332 | 5.4585 | 5.5787 | 5.9280 |
| (0.5, 0.167, −0.25) | 1.4946 | 1.8134 | 2.2332 | 5.4713 | 5.5872 | 5.9074 |
| (0.333, 0, 0) | 1.4940 | 1.8134 | 2.2331 | 5.3611 | 5.5870 | 5.9504 |
| (0.333, 0.5, 0) | 1.4961 | 1.8120 | 2.2330 | 5.4081 | 5.6179 | 5.9505 |
| (0.333, 0.5, 0.5) | 1.4965 | 1.8124 | 2.2330 | 5.4464 | 5.5991 | 5.9555 |
| (0.333, 0, 0.25) | 1.4941 | 1.8132 | 2.2329 | 5.4109 | 5.5971 | 5.9102 |
| (0.5, 0.167, 0) | 1.4943 | 1.8135 | 2.2329 | 5.4446 | 5.5859 | 5.9303 |
| (0.333, −0.167, 0.5) | 1.4953 | 1.8123 | 2.2328 | 5.3892 | 5.5930 | 5.9763 |
| (0.167, 0, 0) | 1.4944 | 1.8123 | 2.2327 | 5.2126 | 5.5949 | 6.0040 |
| (0.167, −0.167, −0.25) | 1.4950 | 1.8121 | 2.2327 | 5.2648 | 5.5861 | 6.0323 |
| (0.333, 0.5, 0.25) | 1.4963 | 1.8118 | 2.2327 | 5.4175 | 5.6125 | 5.9580 |
| (0, 0.083, 0) | 1.4946 | 1.8120 | 2.2327 | 5.1655 | 5.5969 | 6.0223 |
| (0.083, 0, −0.125) | 1.4946 | 1.8119 | 2.2327 | 5.1759 | 5.5946 | 6.0244 |
| (0.5, 0.5, 0.5) | 1.4972 | 1.8122 | 2.2326 | 5.4370 | 5.6133 | 6.0108 |
| (0.083, 0, 0) | 1.4946 | 1.8120 | 2.2326 | 5.1662 | 5.5966 | 6.0245 |
| (0.083, −0.083, −0.125) | 1.4947 | 1.8119 | 2.2326 | 5.1828 | 5.5938 | 6.0325 |
| (0, 0.167, 0.25) | 1.4946 | 1.8127 | 2.2325 | 5.2796 | 5.5958 | 5.9829 |
| (0.5, 0.333, 0) | 1.4960 | 1.8121 | 2.2325 | 5.4187 | 5.6090 | 5.9572 |
| (0.5, 0.5, 0.25) | 1.4971 | 1.8118 | 2.2325 | 5.4209 | 5.6201 | 6.0038 |
| (0.083, −0.083, 0) | 1.4947 | 1.8118 | 2.2325 | 5.1663 | 5.5969 | 6.0300 |
| (0.167, −0.167, 0) | 1.4948 | 1.8117 | 2.2324 | 5.2120 | 5.5958 | 6.0244 |
| (0.5, 0.5, 0) | 1.4970 | 1.8113 | 2.2324 | 5.4065 | 5.6253 | 5.9957 |
| (0.333, −0.333, 0) | 1.4961 | 1.8115 | 2.2323 | 5.3442 | 5.5993 | 6.0068 |
| (0.333, −0.167, 0) | 1.4948 | 1.8123 | 2.2323 | 5.3166 | 5.5939 | 5.9904 |
| (0, 0.083, −0.125) | 1.4947 | 1.8119 | 2.2323 | 5.1740 | 5.5996 | 6.0223 |
| (0, 0.167, −0.25) | 1.4949 | 1.8120 | 2.2322 | 5.2388 | 5.6017 | 5.9925 |
| (0.5, 0.333, −0.25) | 1.4962 | 1.8126 | 2.2322 | 5.4452 | 5.6058 | 5.9529 |
| (0, 0, 0.125) | 1.4947 | 1.8120 | 2.2322 | 5.1659 | 5.5994 | 6.0340 |
| (0.333, −0.333, 0.5) | 1.4964 | 1.8123 | 2.2321 | 5.4084 | 5.5883 | 6.0193 |
| (0.167, −0.333, 0.5) | 1.4956 | 1.8124 | 2.2320 | 5.3860 | 5.5872 | 5.9705 |
| (0.167, 0, 0.5) | 1.4947 | 1.8124 | 2.2319 | 5.3143 | 5.6074 | 5.9709 |
| (0.167, −0.333, 0.25) | 1.4954 | 1.8119 | 2.2319 | 5.3282 | 5.5991 | 5.9826 |
| (0, 0.167, 0.5) | 1.4950 | 1.8124 | 2.2315 | 5.3117 | 5.6070 | 5.9683 |
| (0, 0, 0.25) | 1.4948 | 1.8123 | 2.2314 | 5.2060 | 5.6059 | 6.0379 |
| (0.167, 0, 0.25) | 1.4946 | 1.8127 | 2.2314 | 5.2770 | 5.6110 | 5.9832 |
| (0.333, −0.333, 0.25) | 1.4962 | 1.8119 | 2.2312 | 5.3752 | 5.6005 | 6.0134 |
| (0.333, −0.167, 0.25) | 1.4951 | 1.8127 | 2.2312 | 5.3633 | 5.6060 | 5.9779 |
| (0.167, −0.167, 0.5) | 1.4953 | 1.8125 | 2.2310 | 5.3159 | 5.6037 | 6.0338 |
| (0.167, −0.167, 0.25) | 1.4951 | 1.8122 | 2.2306 | 5.2583 | 5.6103 | 6.0306 |
| (0, 0, 0.5) | 1.4950 | 1.8126 | 2.2305 | 5.2679 | 5.6192 | 6.0406 |

BoltzTraP2 returned 2.2359 eV for the valence band's top and 5.1500 eV for the conduction band's bottom. Their difference is a gap of 2.914 eV, against 2.864 eV in the run that relaxed the cell, which had rVV10 and other settings. A semilocal gap is too narrow, and a hybrid functional widens it by mixing in exact exchange. In separate runs in our DFT code, the dielectric-dependent hybrid of r²SCAN made this state's gap 3.419 eV wider than r²SCAN did, so for transport the two sides were moved that much further apart. That matters only for carriers that heat excites across it, and leaves the masses as they are.

A series can swing between its points, so 40 further k-points beside the edges were calculated and kept out of the fit:

| k | V1 calculated | V1 fitted | C1 calculated | C1 fitted |
| --- | --- | --- | --- | --- |
| (−0.012, −0.007, 0.007) | 2.2325 | 2.2325 | 5.1506 | 5.1506 |
| (−0.009, 0.019, −0.039) | 2.2325 | 2.2325 | 5.1519 | 5.1519 |
| (0.032, −0.047, −0.024) | 2.2325 | 2.2325 | 5.1550 | 5.1550 |
| (0.059, 0.038, −0.102) | 2.2327 | 2.2327 | 5.1706 | 5.1705 |
| (−0.012, −0.007, 0.257) | 2.2315 | 2.2314 | 5.2071 | 5.2071 |
| (−0.009, 0.019, 0.211) | 2.2318 | 2.2317 | 5.1939 | 5.1939 |
| (0.032, −0.047, 0.226) | 2.2314 | 2.2313 | 5.1981 | 5.1982 |
| (0.059, 0.038, 0.148) | 2.2320 | 2.2320 | 5.1956 | 5.1957 |
| (−0.012, 0.159, 0.007) | 2.2331 | 2.2331 | 5.2018 | 5.2020 |
| (−0.009, 0.185, −0.039) | 2.2333 | 2.2332 | 5.2162 | 5.2159 |
| (0.032, 0.12, −0.024) | 2.2331 | 2.2330 | 5.1899 | 5.1893 |
| (0.059, 0.205, −0.102) | 2.2338 | 2.2338 | 5.2596 | 5.2574 |
| (−0.012, 0.326, 0.007) | 2.2345 | 2.2345 | 5.3327 | 5.3327 |
| (−0.009, 0.352, −0.039) | 2.2347 | 2.2346 | 5.3488 | 5.3480 |
| (0.032, 0.286, −0.024) | 2.2344 | 2.2344 | 5.3163 | 5.3160 |
| (0.059, 0.371, −0.102) | 2.2350 | 2.2350 | 5.3899 | 5.3892 |
| (−0.012, 0.493, 0.007) | 2.2353 | 2.2353 | 5.4173 | 5.4173 |
| (−0.009, −0.481, −0.039) | 2.2353 | 2.2353 | 5.4189 | 5.4190 |
| (0.032, 0.453, −0.024) | 2.2353 | 2.2353 | 5.4160 | 5.4158 |
| (0.059, −0.462, −0.102) | 2.2351 | 2.2351 | 5.4165 | 5.4167 |
| (−0.012, 0.493, 0.257) | 2.2348 | 2.2348 | 5.4485 | 5.4479 |
| (−0.009, −0.481, 0.211) | 2.2349 | 2.2349 | 5.4339 | 5.4336 |
| (0.032, 0.453, 0.226) | 2.2348 | 2.2349 | 5.4484 | 5.4496 |
| (0.059, −0.462, 0.148) | 2.2347 | 2.2347 | 5.4070 | 5.4066 |
| (0.155, −0.007, 0.007) | 2.2326 | 2.2326 | 5.2028 | 5.2030 |
| (0.158, 0.019, −0.039) | 2.2330 | 2.2330 | 5.2109 | 5.2106 |
| (0.199, −0.047, −0.024) | 2.2327 | 2.2327 | 5.2212 | 5.2215 |
| (0.226, 0.038, −0.102) | 2.2337 | 2.2337 | 5.2735 | 5.2729 |
| (0.155, −0.174, 0.007) | 2.2324 | 2.2324 | 5.2104 | 5.2104 |
| (0.158, −0.148, −0.039) | 2.2326 | 2.2326 | 5.2048 | 5.2049 |
| (0.199, −0.214, −0.024) | 2.2326 | 2.2326 | 5.2422 | 5.2430 |
| (0.226, −0.129, −0.102) | 2.2330 | 2.2330 | 5.2399 | 5.2408 |
| (0.322, 0.159, −0.493) | 2.2354 | 2.2354 | 5.4813 | 5.4828 |
| (0.325, 0.185, 0.461) | 2.2354 | 2.2354 | 5.4964 | 5.4952 |
| (0.365, 0.12, 0.476) | 2.2356 | 2.2356 | 5.4834 | 5.4856 |
| (0.392, 0.205, 0.398) | 2.2353 | 2.2353 | 5.4877 | 5.4919 |
| (0.488, −0.007, −0.493) | 2.2359 | 2.2359 | 5.4798 | 5.4798 |
| (0.491, 0.019, 0.461) | 2.2358 | 2.2359 | 5.4802 | 5.4804 |
| (−0.468, −0.047, 0.476) | 2.2358 | 2.2359 | 5.4818 | 5.4818 |
| (−0.441, 0.038, 0.398) | 2.2356 | 2.2356 | 5.4542 | 5.4539 |

Over all the bands, weighted by how near each level is to its edge, the root mean square miss is 0.3 meV. The series doesn't overshoot the calculated edges.

### Valleys and band edges

A valley is a minimum of a band's distance from the gap. Minima with a barrier of under 15 meV between them count as one valley, which is placed at a point of symmetry if it holds one, and its depth is that of its lowest point. These lie within 0.3 eV of their edge. Copies are those that symmetry makes, less any that are joined in that way, and more copies or bands hold more carriers at the same energy.

| Carriers | k | Depth (eV) | Copies | Bands |
| --- | --- | --- | --- | --- |
| holes | (0.5, 0, 0.5) | 0.000 | 1 | 1 |
| electrons | (0, 0, 0) | 0.000 | 1 | 1 |

The highest valence band is 0.01 eV wide among the calculated points, and the lowest conduction band 0.35 eV.

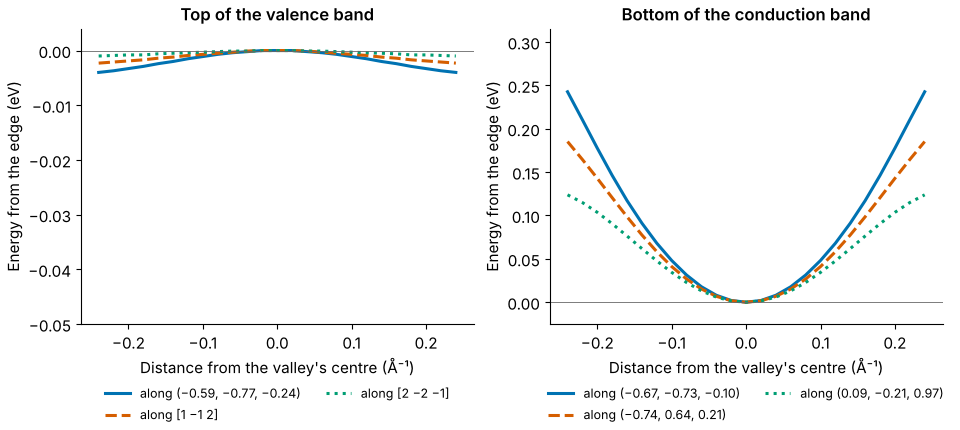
The interpolated bands of Cs8Na8LiGaCuAgCl20 (S227) near each edge, in r²SCAN, along the three principal axes of that side's conductivity. Thick lines are the band at the edge, and thin ones any of the next three that come into view. The two panels have their own scales.

The band at the holes' edge, in eV from that edge, through k = (0.5, 0, 0.5):

| Distance (Å⁻¹) | Along (−0.59, −0.77, −0.24) | Along [1 −1 2] | Along [2 −2 −1] |
| --- | --- | --- | --- |
| −0.24 | −0.0040 | −0.0023 | −0.0010 |
| −0.22 | −0.0037 | −0.0021 | −0.0009 |
| −0.20 | −0.0033 | −0.0019 | −0.0008 |
| −0.18 | −0.0029 | −0.0017 | −0.0008 |
| −0.16 | −0.0024 | −0.0014 | −0.0006 |
| −0.14 | −0.0020 | −0.0012 | −0.0005 |
| −0.12 | −0.0015 | −0.0009 | −0.0004 |
| −0.10 | −0.0011 | −0.0007 | −0.0003 |
| −0.08 | −0.0007 | −0.0005 | −0.0002 |
| −0.06 | −0.0004 | −0.0003 | −0.0001 |
| −0.04 | −0.0002 | −0.0001 | −0.0001 |
| −0.02 | 0.0000 | 0.0000 | 0.0000 |
| 0.00 | 0.0000 | 0.0000 | 0.0000 |
| 0.02 | 0.0000 | 0.0000 | 0.0000 |
| 0.04 | −0.0002 | −0.0001 | −0.0001 |
| 0.06 | −0.0004 | −0.0003 | −0.0001 |
| 0.08 | −0.0007 | −0.0005 | −0.0002 |
| 0.10 | −0.0011 | −0.0007 | −0.0003 |
| 0.12 | −0.0015 | −0.0009 | −0.0004 |
| 0.14 | −0.0020 | −0.0012 | −0.0005 |
| 0.16 | −0.0024 | −0.0014 | −0.0006 |
| 0.18 | −0.0029 | −0.0017 | −0.0008 |
| 0.20 | −0.0033 | −0.0019 | −0.0008 |
| 0.22 | −0.0037 | −0.0021 | −0.0009 |
| 0.24 | −0.0040 | −0.0023 | −0.0010 |

Its rise is its mean move away from the gap at ±0.04 Å⁻¹, and a parabola has m/mₑ = 3.81 eV Å² × k² over that rise. These masses are the fitted series' at this one point, and the next section's average over all the warm carriers.

| Along | Rise (meV) | Mass (mₑ) |
| --- | --- | --- |
| (−0.59, −0.77, −0.24) | 0.20 | flat |
| [1 −1 2] | 0.10 | flat |
| [2 −2 −1] | 0.10 | flat |

The band at the electrons' edge, in eV from that edge, through k = (0, 0, 0):

| Distance (Å⁻¹) | Along (−0.67, −0.73, −0.10) | Along (−0.74, 0.64, 0.21) | Along (0.09, −0.21, 0.97) |
| --- | --- | --- | --- |
| −0.24 | 0.2426 | 0.1852 | 0.1238 |
| −0.22 | 0.2103 | 0.1645 | 0.1149 |
| −0.20 | 0.1776 | 0.1428 | 0.1036 |
| −0.18 | 0.1462 | 0.1205 | 0.0905 |
| −0.16 | 0.1171 | 0.0985 | 0.0763 |
| −0.14 | 0.0911 | 0.0775 | 0.0618 |
| −0.12 | 0.0680 | 0.0582 | 0.0476 |
| −0.10 | 0.0481 | 0.0411 | 0.0344 |
| −0.08 | 0.0313 | 0.0267 | 0.0227 |
| −0.06 | 0.0178 | 0.0152 | 0.0131 |
| −0.04 | 0.0080 | 0.0068 | 0.0059 |
| −0.02 | 0.0020 | 0.0017 | 0.0015 |
| 0.00 | 0.0000 | 0.0000 | 0.0000 |
| 0.02 | 0.0020 | 0.0017 | 0.0015 |
| 0.04 | 0.0080 | 0.0068 | 0.0059 |
| 0.06 | 0.0178 | 0.0152 | 0.0131 |
| 0.08 | 0.0313 | 0.0267 | 0.0227 |
| 0.10 | 0.0481 | 0.0411 | 0.0344 |
| 0.12 | 0.0680 | 0.0582 | 0.0476 |
| 0.14 | 0.0911 | 0.0775 | 0.0618 |
| 0.16 | 0.1171 | 0.0985 | 0.0763 |
| 0.18 | 0.1462 | 0.1205 | 0.0905 |
| 0.20 | 0.1776 | 0.1428 | 0.1036 |
| 0.22 | 0.2103 | 0.1645 | 0.1149 |
| 0.24 | 0.2426 | 0.1852 | 0.1238 |

Its rises and masses are found in the same way.

| Along | Rise (meV) | Mass (mₑ) |
| --- | --- | --- |
| (−0.67, −0.73, −0.10) | 8.00 | 0.76 |
| (−0.74, 0.64, 0.21) | 6.80 | 0.90 |
| (0.09, −0.21, 0.97) | 5.90 | 1.0 |

### Effective masses

The mass that counts for conduction averages over every valley and band that the carriers occupy. With one time τ between collisions, σ = ne²τ/m, so the calculated σ/τ and n give the tensor 1/m without any knowledge of τ.

For holes at 300 K, BoltzTraP2 returned these densities and conductivities, with σ/τ in 10¹⁶ S/(m s):

| Fermi level into the band (eV) | Holes per cm³ | xx | xy | xz | yy | yz | zz |
| --- | --- | --- | --- | --- | --- | --- | --- |
| −0.310 | 1.01×10¹⁶ | 0.0000 | 0.0000 | 0.0000 | 0.0000 | 0.0000 | 0.0000 |
| −0.290 | 2.19×10¹⁶ | 0.0000 | 0.0000 | 0.0000 | 0.0000 | 0.0000 | 0.0000 |
| −0.270 | 4.75×10¹⁶ | 0.0000 | 0.0000 | 0.0000 | 0.0001 | 0.0000 | 0.0000 |
| −0.250 | 1.03×10¹⁷ | 0.0001 | 0.0001 | 0.0000 | 0.0001 | 0.0000 | 0.0001 |
| −0.230 | 2.23×10¹⁷ | 0.0002 | 0.0001 | 0.0001 | 0.0003 | 0.0000 | 0.0002 |
| −0.210 | 4.83×10¹⁷ | 0.0004 | 0.0003 | 0.0002 | 0.0006 | 0.0000 | 0.0004 |
| −0.190 | 1.05×10¹⁸ | 0.0009 | 0.0007 | 0.0004 | 0.0014 | 0.0000 | 0.0009 |
| −0.170 | 2.27×10¹⁸ | 0.0019 | 0.0015 | 0.0008 | 0.0030 | 0.0001 | 0.0018 |
| −0.150 | 4.91×10¹⁸ | 0.0040 | 0.0032 | 0.0018 | 0.0065 | 0.0002 | 0.0040 |
| −0.130 | 1.06×10¹⁹ | 0.0087 | 0.0070 | 0.0038 | 0.0139 | 0.0004 | 0.0086 |
| −0.110 | 2.28×10¹⁹ | 0.0185 | 0.0150 | 0.0081 | 0.0298 | 0.0009 | 0.0184 |
| −0.090 | 4.88×10¹⁹ | 0.0390 | 0.0315 | 0.0171 | 0.0626 | 0.0018 | 0.0388 |

Between those rows, the 1.0×10¹⁷ holes per cm³ of a net doping of 10¹⁷ have this σ/τ, in the same unit:

```
    0.000082     0.000066     0.000036
    0.000066     0.000132     0.000004
    0.000036     0.000004     0.000082
```

Dividing by ne²/mₑ = 0.2818, also in that unit, gives 1/m in 1/mₑ:

```
    0.00029     0.00024     0.00013
    0.00024     0.00047     0.00001
    0.00013     0.00001     0.00029
```

Its principal masses are over 30 along (0.59, 0.77, 0.24), over 30 along [1 −1 2] and over 30 along [2 −2 −1]. The conductivity mass of grains side by side is their harmonic mean, 2860 mₑ, which says only that the band is flat and its carriers are localised. The Fermi level lies 0.251 eV from the edge, inside the gap, where one parabolic band of free electrons would hold 1.54×10¹⁵ per cm³. The density-of-states mass is therefore (1.00×10¹⁷/1.54×10¹⁵)^(2/3) = 16.2 mₑ.

With four different tenths of the k-points left out of the fit, though never the two at the edges, the conductivity mass is 2871, 2864, 2868 and 2873. Its largest change, 13 mₑ, is taken as the error from the sampling.

For electrons at 300 K, BoltzTraP2 returned these densities and conductivities, with σ/τ in 10¹⁶ S/(m s):

| Fermi level into the band (eV) | Electrons per cm³ | xx | xy | xz | yy | yz | zz |
| --- | --- | --- | --- | --- | --- | --- | --- |
| −0.200 | 1.04×10¹⁶ | 0.0310 | 0.0032 | −0.0002 | 0.0313 | 0.0020 | 0.0215 |
| −0.180 | 2.26×10¹⁶ | 0.0672 | 0.0069 | −0.0005 | 0.0678 | 0.0042 | 0.0466 |
| −0.160 | 4.90×10¹⁶ | 0.1456 | 0.0150 | −0.0011 | 0.1470 | 0.0092 | 0.1009 |
| −0.140 | 1.06×10¹⁷ | 0.3154 | 0.0325 | −0.0024 | 0.3183 | 0.0199 | 0.2185 |
| −0.120 | 2.30×10¹⁷ | 0.6825 | 0.0703 | −0.0052 | 0.6887 | 0.0431 | 0.4728 |
| −0.100 | 4.96×10¹⁷ | 1.4735 | 0.1518 | −0.0111 | 1.4871 | 0.0930 | 1.0203 |
| −0.080 | 1.07×10¹⁸ | 3.1675 | 0.3266 | −0.0239 | 3.1966 | 0.1998 | 2.1908 |
| −0.060 | 2.28×10¹⁸ | 6.7458 | 0.6970 | −0.0506 | 6.8079 | 0.4248 | 4.6550 |
| −0.040 | 4.77×10¹⁸ | 14.1025 | 1.4628 | −0.1048 | 14.2334 | 0.8844 | 9.6852 |
| −0.020 | 9.69×10¹⁸ | 28.4896 | 2.9787 | −0.2077 | 28.7584 | 1.7717 | 19.3814 |
| 0.000 | 1.87×10¹⁹ | 54.4470 | 5.7791 | −0.3817 | 54.9802 | 3.3293 | 36.3925 |
| +0.020 | 3.37×10¹⁹ | 96.5218 | 10.5180 | −0.6275 | 97.5412 | 5.7205 | 62.6015 |
| +0.040 | 5.61×10¹⁹ | 157.3860 | 17.8784 | −0.8919 | 159.2830 | 8.8467 | 97.3951 |
| +0.060 | 8.71×10¹⁹ | 237.1740 | 28.5922 | −1.0540 | 240.6350 | 12.2797 | 137.1690 |

Between those rows, the 1.0×10¹⁷ electrons per cm³ of a net doping of 10¹⁷ have this σ/τ, in the same unit:

```
    0.2970     0.0306    -0.0022
    0.0306     0.2997     0.0188
   -0.0022     0.0188     0.2058
```

Dividing by ne²/mₑ = 0.2818, also in that unit, gives 1/m in 1/mₑ:

```
    1.054     0.109    -0.008
    0.109     1.064     0.067
   -0.008     0.067     0.730
```

Its principal masses are 0.85 along (0.67, 0.73, 0.10), 1.0 along (0.74, −0.64, −0.21) and 1.4 along (0.09, −0.21, 0.97). The conductivity mass of grains side by side is their harmonic mean, 1.05 mₑ. The Fermi level lies 0.142 eV from the edge, inside the gap, where one parabolic band of free electrons would hold 1.05×10¹⁷ per cm³. The density-of-states mass is therefore (1.00×10¹⁷/1.05×10¹⁷)^(2/3) = 0.968 mₑ.

With four different tenths of the k-points left out of the fit, though never the two at the edges, the conductivity mass is 1.050, 1.054, 1.056 and 1.051. Its largest change, 0.0030 mₑ, is taken as the error from the sampling. BoltzTraP2's four fits and sums, for both carriers, took 10 s on 4 CPUs (AMD EPYC).

Hotter carriers reach further from the edge, where a band is no longer a parabola and other valleys begin:

| Carriers | T (K) | Lightest | Middle | Heaviest | Conductivity mass | Density-of-states mass |
| --- | --- | --- | --- | --- | --- | --- |
| holes | 300 | over 30 | over 30 | over 30 | over 30 | 16.2 |
| holes | 600 | over 30 | over 30 | over 30 | over 30 | 8.35 |
| holes | 900 | over 30 | over 30 | over 30 | over 30 | 5.65 |
| electrons | 300 | 0.854 | 1.04 | 1.40 | 1.05 | 0.968 |
| electrons | 600 | 1.04 | 1.40 | 2.32 | 1.42 | 1.09 |
| electrons | 900 | 1.37 | 2.01 | 3.81 | 2.02 | 1.21 |

### The undoped crystal

A band holds carriers as N = 2(m kT/2πħ²)^(3/2) levels at its edge would, with m the density-of-states mass above. Heat then excites nᵢ = √(N_c N_v) exp(−E_g/2kT) of each kind. The gap is 2.914 + 3.419 = 6.333 eV, with the correction from the dielectric-dependent hybrid of r²SCAN, and is kept at its value for atoms at rest. Hybrids differ in how much exact exchange they mix in, and so in the gap. In the calculation of this polymorph's optics, HSE06 widens it by 4.229 − 2.864 = 1.365 eV. That would multiply nᵢ at 300 K by exp((3.419 − 1.365) eV/2kT), which is about 1.8×10¹⁷, and shows how uncertain nᵢ is.

| T (K) | N_c (per cm³) | N_v (per cm³) | E_g/2kT | nᵢ (per cm³) | Fermi level above the valence top (eV) |
| --- | --- | --- | --- | --- | --- |
| 300 | 2.39×10¹⁹ | 1.63×10²¹ | 122.49 | 1.26×10⁻³³ | 3.221 |
| 600 | 8.11×10¹⁹ | 1.71×10²¹ | 61.24 | 9.41×10⁻⁷ | 3.245 |
| 900 | 1.73×10²⁰ | 1.75×10²¹ | 40.83 | 1020 | 3.256 |

### The Hall effect

With one kind of carrier alone, a Hall measurement gives n/r in place of the carriers' density n. With one time between collisions, the factor r is 1 for a single parabolic band, and departs from it where bands are warped or where light and heavy carriers conduct together. The sums were taken on a mesh of 55×55×45. For each carrier, S is the sum of v²(−∂f/∂E) along an axis, in 1/mₑ, and A is that of the slopes times the band's curvature in the plane of two axes, in 1/mₑ². For a field along axis 3, r₃ = A₁₂/(S₁S₂), and likewise for the others. None is given where the carriers would have to move along an axis with a mass over 3, since they would hop. A time that changes with energy would raise r. The fit and these sums took 5 s on 16 CPUs (AMD EPYC).

For electrons, axes 1, 2 and 3 lie along (−0.67, −0.74, −0.10), (−0.74, 0.64, 0.21) and (0.09, −0.21, 0.97).

| T (K) | Per cm³ | S₁ | S₂ | S₃ | A₂₃ | A₁₃ | A₁₂ | r₁ | r₂ | r₃ |
| --- | --- | --- | --- | --- | --- | --- | --- | --- | --- | --- |
| 300 | 10¹⁷ | 1.171 | 0.9612 | 0.7150 | 0.7066 | 0.8519 | 1.138 | 1.03 | 1.02 | 1.01 |
| 300 | 10¹⁹ | 1.160 | 0.9486 | 0.6951 | 0.6789 | 0.8213 | 1.114 | 1.03 | 1.02 | 1.01 |
| 300 | 10²⁰ | 1.081 | 0.8444 | 0.5345 | 0.4690 | 0.5912 | 0.9299 | 1.04 | 1.02 | 1.02 |
| 600 | 10¹⁷ | 0.9620 | 0.7116 | 0.4364 | 0.3732 | 0.4749 | 0.7654 | 1.21 | 1.13 | 1.12 |
| 600 | 10¹⁹ | 0.9545 | 0.7027 | 0.4265 | 0.3614 | 0.4616 | 0.7522 | 1.21 | 1.14 | 1.12 |
| 600 | 10²⁰ | 0.8905 | 0.6271 | 0.3483 | 0.2709 | 0.3583 | 0.6439 | 1.25 | 1.16 | 1.15 |
| 900 | 10¹⁷ | 0.7269 | 0.4907 | 0.2712 | 0.2051 | 0.2715 | 0.4917 | 1.56 | 1.39 | 1.38 |
| 900 | 10¹⁹ | 0.7213 | 0.4851 | 0.2666 | 0.2002 | 0.2657 | 0.4845 | 1.57 | 1.39 | 1.38 |
| 900 | 10²⁰ | 0.6725 | 0.4373 | 0.2291 | 0.1612 | 0.2189 | 0.4239 | 1.63 | 1.43 | 1.44 |

### Limits

A mass's error bar is its largest change when a tenth of the k-points is left out of the fit. That covers the sampling alone, and not the functional or the model. No Boltzmann mobility is given for holes. The holes' conductivity mass is over 3 electron masses, so they would go only about an atomic spacing between collisions, and band transport doesn't describe them. No Boltzmann mobility is given for electrons. It would need the static permittivity and the elastic constants of this cell from DFT. Whether the crystal can be doped is a question for its defects.

## Thermoelectric transport in Cs8Na8LiGaCuAgCl20 (S227)

The bands are VASP's, in r²SCAN, with a Hubbard U where the polymorph has one.

The values are those of state S227, which stands for the polymorph. The bands, and any rates of scattering, are those of the calculation of the carriers.

### From the bands alone

The Seebeck coefficient S is the mean entropy that a carrier takes with it, over its charge. It depends on how the time between collisions changes with energy, and not on its size, so with few carriers, all of one kind, the bands nearly settle it. Rigid bands are filled to each doping. Two simple models show how much it hangs on the scattering: one time for all carriers, and a rate in proportion to the density of states, as sound waves give. σ/τ is the conductivity for each second of that one time. A mean S is tr(σS)/tr σ, in which each direction counts by its conductivity, so off-diagonal terms can put it outside the three entries shown. The second model's rate can turn the sign of S, which is that model's doing and no prediction. Where heat excites about as many carriers as the doping gives, electrons and holes cancel in S, which then hangs on the gap and on the ratio of their times.

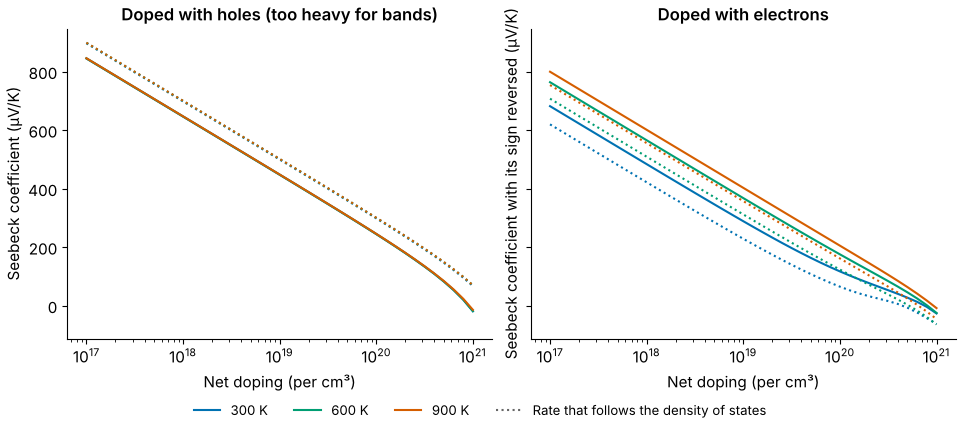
The Seebeck coefficient of Cs8Na8LiGaCuAgCl20 (S227) from its bands alone, for grains side by side. Solid lines give every carrier the same time between collisions, and dotted ones a rate of scattering in proportion to the density of states. Where the carriers are too heavy for bands, the values are only formal.

With holes, which are too heavy for band transport, so that these are formal values, BoltzTraP2's sums give the following, with S in μV/K:

| T (K) | Net doping per cm³ | Fermi level into the band (eV) | S xx | S yy | S zz | Mean S | Mean S in the second model | σ/τ (S/(m s)) |
| --- | --- | --- | --- | --- | --- | --- | --- | --- |
| 300 | 10¹⁷ | −0.251 | +845 | +845 | +845 | +845 | +896 | 9.85×10¹¹ |
| 300 | 3×10¹⁷ | −0.222 | +750 | +750 | +750 | +750 | +802 | 2.96×10¹² |
| 300 | 10¹⁸ | −0.191 | +646 | +647 | +646 | +646 | +698 | 9.85×10¹² |
| 300 | 3×10¹⁸ | −0.163 | +552 | +552 | +552 | +552 | +603 | 2.95×10¹³ |
| 300 | 10¹⁹ | −0.132 | +448 | +448 | +447 | +448 | +499 | 9.80×10¹³ |
| 300 | 3×10¹⁹ | −0.103 | +352 | +352 | +352 | +352 | +404 | 2.91×10¹⁴ |
| 300 | 10²⁰ | −0.071 | +245 | +245 | +245 | +245 | +298 | 9.31×10¹⁴ |
| 300 | 3×10²⁰ | −0.039 | +139 | +139 | +139 | +139 | +197 | 2.47×10¹⁵ |
| 300 | 10²¹ | +0.008 | −19 | −19 | −19 | −19 | +67 | 4.39×10¹⁵ |
| 600 | 10¹⁷ | −0.504 | +845 | +845 | +845 | +845 | +898 | 4.94×10¹¹ |
| 600 | 3×10¹⁷ | −0.447 | +750 | +750 | +750 | +750 | +803 | 1.48×10¹² |
| 600 | 10¹⁸ | −0.385 | +646 | +646 | +646 | +646 | +700 | 4.94×10¹² |
| 600 | 3×10¹⁸ | −0.328 | +551 | +552 | +551 | +551 | +605 | 1.48×10¹³ |
| 600 | 10¹⁹ | −0.266 | +447 | +448 | +447 | +447 | +501 | 4.92×10¹³ |
| 600 | 3×10¹⁹ | −0.208 | +352 | +352 | +352 | +352 | +406 | 1.46×10¹⁴ |
| 600 | 10²⁰ | −0.144 | +244 | +245 | +245 | +245 | +300 | 4.67×10¹⁴ |
| 600 | 3×10²⁰ | −0.081 | +139 | +139 | +139 | +139 | +199 | 1.24×10¹⁵ |
| 600 | 10²¹ | +0.014 | −19 | −19 | −18 | −19 | +70 | 2.20×10¹⁵ |
| 900 | 10¹⁷ | −0.758 | +845 | +846 | +846 | +846 | +898 | 3.29×10¹¹ |
| 900 | 3×10¹⁷ | −0.672 | +751 | +751 | +751 | +751 | +804 | 9.86×10¹¹ |
| 900 | 10¹⁸ | −0.579 | +647 | +647 | +648 | +647 | +700 | 3.29×10¹² |
| 900 | 3×10¹⁸ | −0.494 | +552 | +552 | +553 | +552 | +605 | 9.85×10¹² |
| 900 | 10¹⁹ | −0.400 | +448 | +448 | +449 | +448 | +501 | 3.27×10¹³ |
| 900 | 3×10¹⁹ | −0.314 | +352 | +353 | +353 | +353 | +406 | 9.70×10¹³ |
| 900 | 10²⁰ | −0.218 | +245 | +246 | +246 | +245 | +300 | 3.11×10¹⁴ |
| 900 | 3×10²⁰ | −0.123 | +140 | +140 | +141 | +140 | +200 | 8.23×10¹⁴ |
| 900 | 10²¹ | +0.018 | −15 | −14 | −12 | −14 | +70 | 1.48×10¹⁵ |

With four different tenths of the k-points left out of the fit, the mean S at 300 K and 10¹⁹ holes per cm³ is +447.5, +447.5, +447.5 and +447.5.

With electrons, BoltzTraP2's sums give the following, with S in μV/K:

| T (K) | Net doping per cm³ | Fermi level into the band (eV) | S xx | S yy | S zz | Mean S | Mean S in the second model | σ/τ (S/(m s)) |
| --- | --- | --- | --- | --- | --- | --- | --- | --- |
| 300 | 10¹⁷ | −0.142 | −687 | −689 | −663 | −682 | −619 | 2.68×10¹⁵ |
| 300 | 3×10¹⁷ | −0.113 | −593 | −594 | −568 | −587 | −525 | 8.02×10¹⁵ |
| 300 | 10¹⁸ | −0.082 | −489 | −491 | −464 | −484 | −422 | 2.67×10¹⁶ |
| 300 | 3×10¹⁸ | −0.053 | −396 | −397 | −370 | −390 | −328 | 7.99×10¹⁶ |
| 300 | 10¹⁹ | −0.019 | −295 | −296 | −268 | −289 | −228 | 2.63×10¹⁷ |
| 300 | 3×10¹⁹ | +0.016 | −207 | −209 | −178 | −201 | −144 | 7.66×10¹⁷ |
| 300 | 10²⁰ | +0.067 | −124 | −126 | −86 | −117 | −65 | 2.31×10¹⁸ |
| 300 | 3×10²⁰ | +0.138 | −59 | −63 | −15 | −55 | −18 | 5.39×10¹⁸ |
| 300 | 10²¹ | +0.261 | +38 | +30 | +36 | +27 | +63 | 7.46×10¹⁸ |
| 600 | 10¹⁷ | −0.346 | −769 | −773 | −731 | −764 | −707 | 1.98×10¹⁵ |
| 600 | 3×10¹⁷ | −0.289 | −674 | −678 | −636 | −669 | −613 | 5.94×10¹⁵ |
| 600 | 10¹⁸ | −0.227 | −571 | −574 | −533 | −565 | −509 | 1.98×10¹⁶ |
| 600 | 3×10¹⁸ | −0.170 | −476 | −480 | −438 | −471 | −415 | 5.92×10¹⁶ |
| 600 | 10¹⁹ | −0.106 | −373 | −377 | −335 | −368 | −312 | 1.96×10¹⁷ |
| 600 | 3×10¹⁹ | −0.046 | −280 | −284 | −241 | −274 | −220 | 5.73×10¹⁷ |
| 600 | 10²⁰ | +0.028 | −180 | −184 | −140 | −175 | −123 | 1.75×10¹⁸ |
| 600 | 3×10²⁰ | +0.114 | −89 | −95 | −51 | −88 | −42 | 4.17×10¹⁸ |
| 600 | 10²¹ | +0.251 | +32 | +25 | +45 | +25 | +64 | 6.01×10¹⁸ |
| 900 | 10¹⁷ | −0.578 | −802 | −806 | −770 | −799 | −754 | 1.40×10¹⁵ |
| 900 | 3×10¹⁷ | −0.493 | −707 | −712 | −675 | −705 | −659 | 4.19×10¹⁵ |
| 900 | 10¹⁸ | −0.399 | −603 | −608 | −571 | −601 | −555 | 1.40×10¹⁶ |
| 900 | 3×10¹⁸ | −0.314 | −509 | −513 | −477 | −506 | −461 | 4.18×10¹⁶ |
| 900 | 10¹⁹ | −0.220 | −405 | −410 | −373 | −403 | −357 | 1.38×10¹⁷ |
| 900 | 3×10¹⁹ | −0.132 | −310 | −315 | −278 | −308 | −263 | 4.06×10¹⁷ |
| 900 | 10²⁰ | −0.030 | −207 | −211 | −175 | −205 | −161 | 1.26×10¹⁸ |
| 900 | 3×10²⁰ | +0.077 | −110 | −115 | −81 | −110 | −69 | 3.07×10¹⁸ |
| 900 | 10²¹ | +0.234 | +14 | +7 | +29 | +8 | +46 | 4.90×10¹⁸ |

With four different tenths of the k-points left out of the fit, the mean S at 300 K and 10¹⁹ electrons per cm³ is −288.6, −288.9, −288.9 and −288.1.

### Limits

The error bar on a Seebeck coefficient from the bands alone is its largest change when a tenth of the k-points is left out of the fit. That covers the sampling alone, and not the functional or the model. No power factor is given for holes. The holes' conductivity mass is over 3 electron masses, so they would go only about an atomic spacing between collisions, and band transport doesn't describe them. No power factor is given for electrons. It would need the static permittivity and the elastic constants of this cell from DFT. The holes are so heavy that they may hop, and the Seebeck coefficient of a band then doesn't apply. The bands are taken as rigid, and as they are at 0 K. Whether the crystal can be doped so far, or survives these temperatures, isn't decided here.
